# Simulated properties of Sc2Ti3Si3H30, polymorph S31

The nominal charges in Sc2Ti3Si3H30 are Sc +3, Ti +4, Si +4 and H -1. A structure search gave the polymorphs and their orderings their names. “The learned potential” is the interatomic potential of that search. PET-MAD and PET-OMat are open learned potentials, and are named wherever they're used. These logs supplement a report on the compound, whose other calculations supply the inputs that aren't derived here.

S31, an ordered state, as relaxed in r²SCAN+rVV10 with no U, in fractional coordinates:
P1; a 3.233, b 5.053, c 24.939, α 92.1, β 90.8, γ 90.0
Sc 0.609 0.056 0.139
Sc 0.140 0.315 0.427
Ti 0.114 0.522 0.172
Ti 0.127 0.584 0.302
Ti 0.638 0.844 0.395
Si 0.620 0.814 0.236
Si 0.621 0.296 0.244
Si 0.130 0.084 0.320
H 0.655 0.869 0.573
H 0.606 0.443 0.639
H 0.481 0.487 0.763
H 0.547 0.515 0.889
H 0.665 0.910 0.048
H 0.125 0.922 0.945
H 0.486 0.346 0.622
H 0.007 0.996 0.805
H 0.142 0.920 0.430
H 0.213 0.464 0.518
H 0.631 0.588 0.338
H 0.110 0.270 0.108
H 0.636 0.188 0.378
H 0.521 0.026 0.045
H 0.610 0.481 0.136
H 0.067 0.349 0.521
H 0.949 0.967 0.678
H 0.923 0.906 0.825
H 0.248 0.016 0.929
H 0.015 0.474 0.022
H 0.676 0.413 0.875
H 0.073 0.861 0.691
H 0.393 0.386 0.744
H 0.647 0.110 0.457
H 0.650 0.897 0.543
H 0.641 0.560 0.443
H 0.106 0.807 0.123
H 0.135 0.629 0.379
H 0.965 0.480 0.992
H 0.114 0.169 0.184
Sc has 9 or 10 H at 2.00–2.38 Å; Ti has 3 to 8 H at 1.81–2.02 Å; Si has 0 or 2 H at 2.22 Å (uncounted ones from 2.28); H–H contacts of 0.74–0.76 Å; Ti–Si contacts of 2.55 Å.
By those neighbours, the Sc polyhedra share faces with one another and form chains; the Ti polyhedra share corners and edges with one another and form chains; the Si polyhedra share corners with one another and form isolated groups and chains. All the bonds between cations and anions together form isolated groups and sheets.

A calculation below may use another cell or other axes, or relax the structure again.

## Charges and bonding of Sc2Ti3Si3H30 in polymorph S31

It is one ordered structure, in space group P1.

Bader's analysis divides space at the surfaces across which the electron density has no gradient, so that each nucleus has a basin. The basins were found in the density of all electrons, rebuilt from the projector-augmented waves, with the weights of Yu and Trinkle in critic2. The smooth valence density was then added up in them, since a grid can't resolve the cusps at the nuclei.

The cell has 38 atoms, and these vectors in Å, which fix the axes x, y and z and all fractional coordinates: a₁ = (3.2329, -0.0005, 0.0019); a₂ = (-0.0010, 5.0533, 0.0047); a₃ = (-0.3485, -0.9173, 24.9195). The density is that of r²SCAN+rVV10 in VASP at 600 eV, on a 10×7×2 mesh of k-points, and is tabulated on a grid of 48×80×360 points.

```
       N       E                     dE             d eps       ncg     rms          rms(c)
DAV:   1    -0.217841002632E+03   -0.21784E+03   -0.43173E+01 22040   0.336E+01    0.164E+01
DAV:   2    -0.313620450670E+03   -0.95779E+02   -0.29751E+02 23560   0.123E+02    0.528E+01
DAV:   3    -0.213664142209E+03    0.99956E+02   -0.27905E+02 21704   0.899E+01    0.170E+01
DAV:   4    -0.209757496937E+03    0.39066E+01   -0.23434E+01 21624   0.318E+01    0.826E+00
DAV:   5    -0.208634608565E+03    0.11229E+01   -0.38289E+00 22160   0.136E+01    0.587E+00
DAV:   6    -0.207667784114E+03    0.96682E+00   -0.14819E+00 22472   0.758E+00    0.383E+00
DAV:   7    -0.207353199270E+03    0.31458E+00   -0.72900E-01 23040   0.445E+00    0.248E+00
DAV:   8    -0.207296051853E+03    0.57147E-01   -0.12577E-01 22864   0.214E+00    0.188E+00
DAV:   9    -0.207266434911E+03    0.29617E-01   -0.34907E-02 22648   0.106E+00    0.145E+00
DAV:  10    -0.207212865074E+03    0.53570E-01   -0.92229E-02 22400   0.205E+00    0.372E-01
DAV:  11    -0.207212194166E+03    0.67091E-03   -0.29699E-02 21736   0.889E-01    0.222E-01
DAV:  12    -0.207211720643E+03    0.47352E-03   -0.21620E-03 22536   0.341E-01    0.174E-01
DAV:  13    -0.207210439883E+03    0.12808E-02   -0.20912E-03 22008   0.365E-01    0.103E-01
DAV:  14    -0.207210328728E+03    0.11116E-03   -0.12098E-03 21592   0.207E-01    0.375E-02
DAV:  15    -0.207210283393E+03    0.45336E-04   -0.16062E-04 20056   0.870E-02    0.174E-02
DAV:  16    -0.207210239506E+03    0.43887E-04   -0.68064E-05 18528   0.626E-02    0.108E-02
DAV:  17    -0.207210242112E+03   -0.26063E-05   -0.79913E-05 17280   0.446E-02
   1 F= -.20721024E+03 E0= -.20719866E+03  d E =-.231600E-01
```

This is critic2's table, with the atoms in order of atomic number. Volumes are in bohr³, each of 0.14818 Å³. The last column has the valence electrons in each basin, and the columns cp, ncp and mult, which label the sites, aren't used. Nor are Pop and Lap, the sums of the whole density and its Laplacian, which the cusps spoil.

```
* Integrated atomic properties
# Integrable properties 1 to 4
# Id   cp   ncp   Name  Z   mult     Volume            Pop             Lap          electrons
  1    1    1      H    1   --   8.65514386E+01  1.02293565E+00  3.83480114E-03  1.02310857E+00
  2    2    2      H    1   --   8.29191848E+01  1.00377862E+00  1.16225534E-03  1.00379357E+00
  3    3    3      H    1   --   8.89795454E+01  9.99280186E-01  1.65466287E-03  9.99260250E-01
  4    4    4      H    1   --   8.51814580E+01  1.00983919E+00 -3.85588407E-03  1.00975403E+00
  5    5    5      H    1   --   5.92423322E+01  1.00335631E+00  2.20311272E-02  1.00346065E+00
  6    6    6      H    1   --   7.95926355E+01  9.95887975E-01  1.01591410E-03  9.95741924E-01
  7    7    7      H    1   --   8.15972869E+01  9.96637146E-01 -7.53241097E-04  9.96618456E-01
  8    8    8      H    1   --   8.79873874E+01  9.87029483E-01  3.31421698E-03  9.86915145E-01
  9    9    9      H    1   --   5.01994956E+01  1.56644018E+00  7.00991122E-02  1.56645907E+00
  10   10   10     H    1   --   5.86049270E+01  1.00459107E+00 -1.01681584E-02  1.00466874E+00
  11   11   11     H    1   --   3.45051309E+01  1.53778512E+00  1.84127616E-02  1.53778030E+00
  12   12   12     H    1   --   6.28116314E+01  1.54822169E+00 -6.61098825E-03  1.54832144E+00
  13   13   13     H    1   --   3.59319737E+01  1.55385377E+00 -1.93657211E-02  1.55386704E+00
  14   14   14     H    1   --   5.96722532E+01  1.00789071E+00  1.57579205E-01  1.00798259E+00
  15   15   15     H    1   --   5.16633287E+01  1.57123756E+00 -4.20410960E-02  1.57133599E+00
  16   16   16     H    1   --   6.10838401E+01  1.00713722E+00  3.51630160E-02  1.00718640E+00
  17   17   17     H    1   --   8.55515200E+01  9.98321011E-01 -3.28018070E-03  9.98267662E-01
  18   18   18     H    1   --   8.74967717E+01  1.01322047E+00  1.42247254E-02  1.01322918E+00
  19   19   19     H    1   --   8.32039202E+01  1.00421382E+00 -9.84533881E-03  1.00414520E+00
  20   20   20     H    1   --   6.81919040E+01  9.83346948E-01 -4.57723552E-04  9.83416186E-01
  21   21   21     H    1   --   8.54482966E+01  9.90106731E-01 -7.64777366E-03  9.89930663E-01
  22   22   22     H    1   --   8.78279646E+01  1.00183799E+00  1.61982269E-03  1.00181994E+00
  23   23   23     H    1   --   8.71150062E+01  1.00065681E+00  3.77430016E-04  1.00061331E+00
  24   24   24     H    1   --   6.08349202E+01  1.54966786E+00  1.20437823E-02  1.54968594E+00
  25   25   25     H    1   --   6.86505303E+01  9.87674351E-01 -2.18455109E-02  9.87697106E-01
  26   26   26     H    1   --   6.19805055E+01  1.64920904E+00 -1.80642455E-03  1.64921090E+00
  27   27   27     H    1   --   6.27282294E+01  1.65325606E+00 -2.53544737E-02  1.65332139E+00
  28   28   28     H    1   --   3.57255518E+01  1.58560558E+00  5.23522134E-02  1.58562072E+00
  29   29   29     H    1   --   8.57730761E+01  1.02624642E+00 -1.51608951E-03  1.02642502E+00
  30   30   30     H    1   --   3.37613967E+01  1.53693174E+00 -1.33288418E-01  1.53700279E+00
  31   31   31     Si   14  --   1.23890469E+02  1.53691965E+01  3.30489382E-01  4.76932467E+00
  32   32   32     Si   14  --   1.10038192E+02  1.44538436E+01 -2.19198777E-01  4.52470607E+00
  33   33   33     Si   14  --   1.19155293E+02  1.45488777E+01 -1.65703813E-01  4.47429744E+00
  34   34   34     Sc   21  --   6.97711779E+01  1.89678738E+01 -2.47241345E-01  9.33385336E+00
  35   35   35     Sc   21  --   6.94380202E+01  1.86645249E+01 -7.80357186E-02  9.32558626E+00
  36   36   36     Ti   22  --   6.60998940E+01  2.00704787E+01  1.78474356E-01  1.05858586E+01
  37   37   37     Ti   22  --   6.39910429E+01  2.09367207E+01  9.21004853E-02  1.06906822E+01
  38   38   38     Ti   22  --   6.42463132E+01  1.97207661E+01  2.06740586E-03  1.04990517E+01
------------------------------------------------------------------------------------------------
  Sum                            2.74744385E+03  1.78528479E+02 -2.17661869E-12  1.00000000E+02
```

critic2 took 4.5 s, reading the grids included, with 16 threads (AMD EPYC).

The basins hold 100.000 of the cell's 100 valence electrons, and fill 407.13 of its 407.13 Å³. An atom's charge is the valence count that the calculation gives it, less the electrons N in its basin. Its radius is that of a sphere of the basin's volume.

| Site | Atoms | Fractional position | Valence | N | Charge (e) | Volume (Å³) | Radius (Å) |
| --- | --- | --- | --- | --- | --- | --- | --- |
| Sc1 | 1 | 0.609 0.056 0.139 | 11 | 9.334 | +1.666 | 10.34 | 1.35 |
| Sc2 | 1 | 0.140 0.315 0.427 | 11 | 9.326 | +1.674 | 10.29 | 1.35 |
| Ti1 | 1 | 0.114 0.522 0.172 | 12 | 10.586 | +1.414 | 9.80 | 1.33 |
| Ti2 | 1 | 0.127 0.584 0.302 | 12 | 10.691 | +1.309 | 9.48 | 1.31 |
| Ti3 | 1 | 0.638 0.844 0.395 | 12 | 10.499 | +1.501 | 9.52 | 1.31 |
| Si1 | 1 | 0.620 0.814 0.236 | 4 | 4.769 | -0.769 | 18.36 | 1.64 |
| Si2 | 1 | 0.621 0.296 0.244 | 4 | 4.525 | -0.525 | 16.31 | 1.57 |
| Si3 | 1 | 0.130 0.084 0.320 | 4 | 4.474 | -0.474 | 17.66 | 1.62 |
| H1 | 1 | 0.655 0.869 0.573 | 1 | 1.023 | -0.023 | 12.83 | 1.45 |
| H2 | 1 | 0.606 0.443 0.639 | 1 | 1.004 | -0.004 | 12.29 | 1.43 |
| H3 | 1 | 0.481 0.487 0.763 | 1 | 0.999 | +0.001 | 13.19 | 1.47 |
| H4 | 1 | 0.547 0.515 0.889 | 1 | 1.010 | -0.010 | 12.62 | 1.44 |
| H5 | 1 | 0.665 0.910 0.048 | 1 | 1.004 | -0.004 | 8.78 | 1.28 |
| H6 | 1 | 0.125 0.922 0.945 | 1 | 0.996 | +0.004 | 11.79 | 1.41 |
| H7 | 1 | 0.486 0.346 0.622 | 1 | 0.997 | +0.003 | 12.09 | 1.42 |
| H8 | 1 | 0.007 0.996 0.805 | 1 | 0.987 | +0.013 | 13.04 | 1.46 |
| H9 | 1 | 0.142 0.920 0.430 | 1 | 1.567 | -0.567 | 7.44 | 1.21 |
| H10 | 1 | 0.213 0.464 0.518 | 1 | 1.005 | -0.005 | 8.68 | 1.28 |
| H11 | 1 | 0.631 0.588 0.338 | 1 | 1.538 | -0.538 | 5.11 | 1.07 |
| H12 | 1 | 0.110 0.270 0.108 | 1 | 1.548 | -0.548 | 9.31 | 1.30 |
| H13 | 1 | 0.636 0.188 0.378 | 1 | 1.554 | -0.554 | 5.32 | 1.08 |
| H14 | 1 | 0.521 0.026 0.045 | 1 | 1.008 | -0.008 | 8.84 | 1.28 |
| H15 | 1 | 0.610 0.481 0.136 | 1 | 1.571 | -0.571 | 7.66 | 1.22 |
| H16 | 1 | 0.067 0.349 0.521 | 1 | 1.007 | -0.007 | 9.05 | 1.29 |
| H17 | 1 | 0.949 0.967 0.678 | 1 | 0.998 | +0.002 | 12.68 | 1.45 |
| H18 | 1 | 0.923 0.906 0.825 | 1 | 1.013 | -0.013 | 12.97 | 1.46 |
| H19 | 1 | 0.248 0.016 0.929 | 1 | 1.004 | -0.004 | 12.33 | 1.43 |
| H20 | 1 | 0.015 0.474 0.022 | 1 | 0.983 | +0.017 | 10.11 | 1.34 |
| H21 | 1 | 0.676 0.413 0.875 | 1 | 0.990 | +0.010 | 12.66 | 1.45 |
| H22 | 1 | 0.073 0.861 0.691 | 1 | 1.002 | -0.002 | 13.01 | 1.46 |
| H23 | 1 | 0.393 0.386 0.744 | 1 | 1.001 | -0.001 | 12.91 | 1.46 |
| H24 | 1 | 0.647 0.110 0.457 | 1 | 1.550 | -0.550 | 9.01 | 1.29 |
| H25 | 1 | 0.650 0.897 0.543 | 1 | 0.988 | +0.012 | 10.17 | 1.34 |
| H26 | 1 | 0.640 0.560 0.443 | 1 | 1.649 | -0.649 | 9.18 | 1.30 |
| H27 | 1 | 0.106 0.807 0.123 | 1 | 1.653 | -0.653 | 9.30 | 1.30 |
| H28 | 1 | 0.135 0.629 0.379 | 1 | 1.586 | -0.586 | 5.29 | 1.08 |
| H29 | 1 | 0.965 0.480 0.992 | 1 | 1.026 | -0.026 | 12.71 | 1.45 |
| H30 | 1 | 0.114 0.169 0.184 | 1 | 1.537 | -0.537 | 5.00 | 1.06 |

For an error bar the charges were found again in r²SCAN with lighter settings: 500 eV, a 7×5×1 mesh, a grid of 40×60×300 points and no rVV10.

```
* Integrated atomic properties
# Integrable properties 1 to 4
# Id   cp   ncp   Name  Z   mult     Volume            Pop             Lap          electrons
  1    1    1      H    1   --   8.68256901E+01  1.02516532E+00 -2.29575656E-04  1.02486482E+00
  2    2    2      H    1   --   8.37958066E+01  1.02246114E+00  7.00949100E-03  1.02229249E+00
  3    3    3      H    1   --   8.81955128E+01  9.84529506E-01  4.24143084E-03  9.84573135E-01
  4    4    4      H    1   --   8.56426329E+01  1.01675416E+00 -2.66187733E-03  1.01647873E+00
  5    5    5      H    1   --   6.00064859E+01  1.02561970E+00  3.16782329E-03  1.02587595E+00
  6    6    6      H    1   --   8.07894891E+01  1.01079632E+00 -8.68817595E-03  1.01048014E+00
  7    7    7      H    1   --   8.04478338E+01  9.77682366E-01  1.35661983E-03  9.77244281E-01
  8    8    8      H    1   --   8.94991900E+01  1.00504038E+00 -1.99047904E-03  1.00521866E+00
  9    9    9      H    1   --   5.00076481E+01  1.56768766E+00 -2.12408948E-02  1.56772019E+00
  10   10   10     H    1   --   5.83438683E+01  1.00014751E+00 -6.75089926E-02  1.00027927E+00
  11   11   11     H    1   --   3.46495665E+01  1.54089953E+00 -4.48827961E-02  1.54111188E+00
  12   12   12     H    1   --   6.31805593E+01  1.55379405E+00 -1.61746070E-02  1.55404470E+00
  13   13   13     H    1   --   3.61885437E+01  1.55956237E+00 -8.50878616E-02  1.55958441E+00
  14   14   14     H    1   --   5.91036690E+01  9.85508224E-01 -5.67317763E-02  9.85509846E-01
  15   15   15     H    1   --   5.15043376E+01  1.57276028E+00 -9.36886753E-03  1.57303747E+00
  16   16   16     H    1   --   6.18677405E+01  1.01217943E+00 -2.44217968E-01  1.01226167E+00
  17   17   17     H    1   --   8.62888782E+01  1.00949948E+00  3.71372952E-03  1.00926185E+00
  18   18   18     H    1   --   8.61196109E+01  9.95238747E-01 -2.32774676E-03  9.95232956E-01
  19   19   19     H    1   --   8.21734695E+01  9.89759349E-01 -1.32416801E-04  9.89299114E-01
  20   20   20     H    1   --   6.81517236E+01  9.82417318E-01 -1.77471552E-02  9.82578686E-01
  21   21   21     H    1   --   8.48141562E+01  9.83072068E-01 -2.83201475E-03  9.82827199E-01
  22   22   22     H    1   --   8.71097499E+01  9.90571911E-01 -1.69116342E-03  9.90395488E-01
  23   23   23     H    1   --   8.79978492E+01  1.01551839E+00 -3.41343798E-03  1.01559873E+00
  24   24   24     H    1   --   6.11633261E+01  1.55559676E+00 -3.69947173E-02  1.55574761E+00
  25   25   25     H    1   --   6.83013503E+01  9.85634179E-01  1.42039147E-02  9.85719088E-01
  26   26   26     H    1   --   6.17770061E+01  1.64904812E+00 -1.48988381E-02  1.64910584E+00
  27   27   27     H    1   --   6.23757335E+01  1.65113131E+00  1.93825696E-02  1.65137426E+00
  28   28   28     H    1   --   3.57843889E+01  1.58807228E+00 -2.17959157E-01  1.58815649E+00
  29   29   29     H    1   --   8.57617126E+01  1.02712042E+00  5.63775482E-03  1.02680078E+00
  30   30   30     H    1   --   3.39881583E+01  1.54237739E+00  3.09105630E-02  1.54244636E+00
  31   31   31     Si   14  --   1.23539534E+02  1.54800591E+01 -3.84919126E-01  4.76160130E+00
  32   32   32     Si   14  --   1.10038968E+02  1.52958190E+01  3.56287486E-01  4.52544469E+00
  33   33   33     Si   14  --   1.19168104E+02  1.57892432E+01  3.06627331E-01  4.47729292E+00
  34   34   34     Sc   21  --   6.98923098E+01  1.84192184E+01  3.11072108E-02  9.33266788E+00
  35   35   35     Sc   21  --   6.94270411E+01  1.95712429E+01  3.95724336E-01  9.32009171E+00
  36   36   36     Ti   22  --   6.59710630E+01  1.92046160E+01 -3.18622099E-02  1.05844954E+01
  37   37   37     Ti   22  --   6.36127084E+01  2.11565213E+01  5.07476474E-02  1.06790569E+01
  38   38   38     Ti   22  --   6.39384291E+01  1.90763943E+01  4.34439477E-02  1.04942249E+01
------------------------------------------------------------------------------------------------
  Sum                            2.74744385E+03  1.79818760E+02  3.14595572E-13  9.99999977E+01
```

critic2 took 2.8 s, reading the grids included, with 16 threads (AMD EPYC).

The error bar is the size of the change in each element's mean. It covers the settings, but neither the functional nor the choice of how to divide space.

| Element | First run (e) | Lighter settings (e) | ± |
| --- | --- | --- | --- |
| Sc | +1.670 | +1.674 | 0.003 |
| Ti | +1.408 | +1.414 | 0.006 |
| Si | -0.589 | -0.588 | 0.001 |
| H | -0.193 | -0.194 | 0.001 |

Hirshfeld's rule divides space otherwise. It shares the density at each point among the atoms in proportion to their free, neutral densities, and usually gives smaller charges. Here it was applied to the smooth valence density of the first run.

```
* Integrated atomic properties
# Integrable properties 1 to 4
# Id   cp   ncp   Name  Z   mult     Volume            Pop             Lap          electrons
  1    1    1      H    1   --   8.09517016E+01  1.00451700E+00 -2.32503114E-02  1.00462163E+00
  2    2    2      H    1   --   8.26005166E+01  9.99579066E-01 -2.75373438E-03  9.99576581E-01
  3    3    3      H    1   --   8.89449694E+01  9.99432934E-01  2.57496732E-03  9.99400775E-01
  4    4    4      H    1   --   8.41892329E+01  9.99541592E-01 -3.60063297E-03  9.99415730E-01
  5    5    5      H    1   --   5.68529472E+01  9.70282578E-01 -2.36786602E-02  9.70184312E-01
  6    6    6      H    1   --   7.96764988E+01  9.99640089E-01 -5.12699077E-03  9.99541066E-01
  7    7    7      H    1   --   8.13599829E+01  9.98893749E-01 -2.91533255E-03  9.98899291E-01
  8    8    8      H    1   --   8.87473776E+01  1.00032311E+00  2.34579812E-03  1.00027501E+00
  9    9    9      H    1   --   2.90169515E+01  1.11457606E+00  1.30909298E-01  1.11253732E+00
  10   10   10     H    1   --   5.69545739E+01  9.68245032E-01 -2.23302497E-02  9.68110672E-01
  11   11   11     H    1   --   2.19072711E+01  1.11141963E+00  2.27833709E-01  1.10831488E+00
  12   12   12     H    1   --   3.64453618E+01  1.10914562E+00 -6.44709536E-02  1.10795231E+00
  13   13   13     H    1   --   2.29580732E+01  1.09634148E+00  1.14499483E-01  1.09169301E+00
  14   14   14     H    1   --   5.79470545E+01  9.71898932E-01 -2.40942652E-02  9.71777303E-01
  15   15   15     H    1   --   3.00162038E+01  1.11175372E+00  1.16254340E-01  1.10972990E+00
  16   16   16     H    1   --   5.82166486E+01  9.71986257E-01 -2.89538144E-02  9.71841240E-01
  17   17   17     H    1   --   8.54636592E+01  1.00016278E+00 -1.87859582E-03  1.00013102E+00
  18   18   18     H    1   --   8.69491574E+01  1.00101590E+00  1.02452908E-03  1.00095358E+00
  19   19   19     H    1   --   8.25892454E+01  9.98909988E-01 -6.47931368E-05  9.98819617E-01
  20   20   20     H    1   --   6.92519230E+01  9.95885426E-01 -1.54588416E-02  9.95985294E-01
  21   21   21     H    1   --   8.56448667E+01  9.98626624E-01 -2.15517809E-03  9.98505976E-01
  22   22   22     H    1   --   8.70280170E+01  9.99169309E-01 -8.80555379E-04  9.99138510E-01
  23   23   23     H    1   --   8.72461076E+01  1.00084502E+00 -1.62440810E-03  1.00080938E+00
  24   24   24     H    1   --   3.55147690E+01  1.11142713E+00 -4.76917918E-02  1.11012822E+00
  25   25   25     H    1   --   6.93332562E+01  9.97209359E-01 -1.86411591E-02  9.97267087E-01
  26   26   26     H    1   --   3.31213649E+01  1.13246685E+00 -4.89820766E-02  1.13092233E+00
  27   27   27     H    1   --   3.37387995E+01  1.13468782E+00 -6.09752966E-02  1.13312043E+00
  28   28   28     H    1   --   2.18645935E+01  1.10805365E+00  1.94903375E-01  1.10563936E+00
  29   29   29     H    1   --   7.98420146E+01  1.00491447E+00 -2.54887296E-02  1.00502447E+00
  30   30   30     H    1   --   2.23979089E+01  1.11083714E+00  1.52143257E-01  1.10607406E+00
  31   31   31     Si   14  --   1.00546020E+02  1.46154532E+01 -2.39225978E-02  4.05338806E+00
  32   32   32     Si   14  --   9.57537856E+01  1.39083267E+01  3.76759541E-02  4.01780874E+00
  33   33   33     Si   14  --   1.01659610E+02  1.40050079E+01  2.38900814E-02  3.96941079E+00
  34   34   34     Sc   21  --   1.40486487E+02  2.03463219E+01  3.31996511E-01  1.07026336E+01
  35   35   35     Sc   21  --   1.39943590E+02  2.00258719E+01  2.69283667E-01  1.06854144E+01
  36   36   36     Ti   22  --   1.16408182E+02  2.13708097E+01 -3.26262231E-01  1.18627082E+01
  37   37   37     Ti   22  --   1.00897518E+02  2.21944826E+01 -3.70682434E-01  1.19001963E+01
  38   38   38     Ti   22  --   1.14977604E+02  2.10404167E+01 -4.59451338E-01  1.18120500E+01
------------------------------------------------------------------------------------------------
  Sum                            2.74744385E+03  1.78528479E+02  7.76912423E-11  1.00000000E+02
```

critic2 took 12.1 s, reading the grids included, with 16 threads (AMD EPYC).

| Element | Valence | Mean N | Hirshfeld charge (e) | Bader charge (e) |
| --- | --- | --- | --- | --- |
| Sc | 11 | 10.694 | +0.306 | +1.670 |
| Ti | 12 | 11.858 | +0.142 | +1.408 |
| Si | 4 | 4.014 | -0.014 | -0.589 |
| H | 1 | 1.033 | -0.033 | -0.193 |

The nominal charges are oxidation states that were assumed with the composition, and not calculated, so they need not be this structure's. Against them the mean Bader charges are Sc +1.67 for +3 (56%), Ti +1.41 for +4 (35%), Si -0.59 for +4 (the opposite sign) and H -0.19 for -1 (19%).

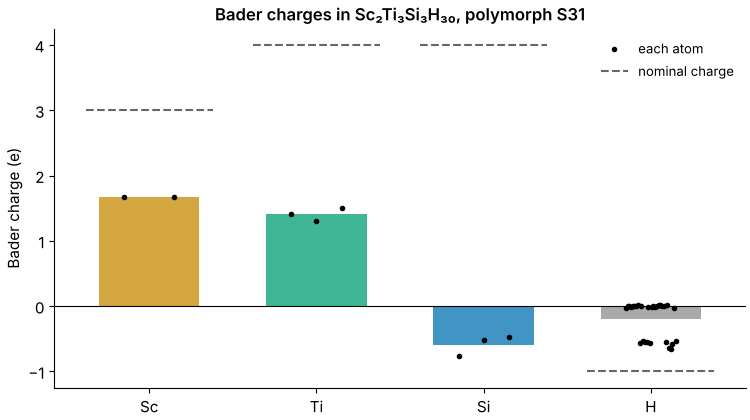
The Bader charge of each atom (dots) and each element's mean (bars), with the assumed nominal charges (dashed).

Neighbours are pairs with no third atom in the sphere that they span, and within 1.2 times either atom's nearest distance, with each distance scaled by the two covalent radii. A contact with under a fifth of the density of the densest one between the same elements is left out, as is one whose line dips twice. Along each pair's straight line the density of all electrons was interpolated, and its least value found. That lies close to the bond critical point of an unbent bond. It is low where closed shells touch, and higher where electrons are shared. Its place divides the distance into two radii.

| Pair | Distance (Å) | In the cell | Least density (e/Å³) | First radius (Å) | Second radius (Å) |
| --- | --- | --- | --- | --- | --- |
| H2–H7 | 0.744 | 1 | 1.847 | 0.37 | 0.37 |
| H17–H22 | 0.744 | 1 | 1.845 | 0.37 | 0.37 |
| H18–H8 | 0.744 | 1 | 1.848 | 0.37 | 0.37 |
| H19–H6 | 0.744 | 1 | 1.847 | 0.37 | 0.37 |
| H21–H4 | 0.744 | 1 | 1.846 | 0.37 | 0.37 |
| H23–H3 | 0.744 | 1 | 1.847 | 0.37 | 0.37 |
| H1–H25 | 0.747 | 1 | 1.831 | 0.38 | 0.37 |
| H20–H29 | 0.747 | 1 | 1.828 | 0.37 | 0.38 |
| H14–H5 | 0.755 | 1 | 1.797 | 0.38 | 0.38 |
| H10–H16 | 0.756 | 1 | 1.793 | 0.38 | 0.38 |
| Si1–Si2 | 2.440 | 1 | 0.488 | 1.22 | 1.22 |
| Ti3–H13 | 1.810 | 1 | 0.462 | 1.09 | 0.72 |
| Ti1–H30 | 1.822 | 1 | 0.452 | 1.09 | 0.73 |
| Ti2–H11 | 1.845 | 2 | 0.415 | 1.11 | 0.74 |
| Ti1–H15 | 1.857 | 1 | 0.416 | 1.11 | 0.74 |
| Ti1–H15 | 1.860 | 1 | 0.413 | 1.12 | 0.74 |
| Ti3–H9 | 1.874 | 1 | 0.394 | 1.11 | 0.77 |
| Ti3–H9 | 1.876 | 1 | 0.392 | 1.11 | 0.77 |
| Ti3–H11 | 1.886 | 1 | 0.379 | 1.11 | 0.77 |
| Ti3–H26 | 1.896 | 1 | 0.378 | 1.10 | 0.80 |
| Ti1–H27 | 1.909 | 1 | 0.366 | 1.11 | 0.80 |
| Ti2–H28 | 1.914 | 1 | 0.339 | 1.13 | 0.78 |
| Ti3–H28 | 1.977 | 1 | 0.318 | 1.15 | 0.83 |
| Ti3–H28 | 1.981 | 1 | 0.315 | 1.15 | 0.83 |
| Ti1–H12 | 2.009 | 1 | 0.305 | 1.15 | 0.86 |
| Ti3–H24 | 2.021 | 1 | 0.295 | 1.15 | 0.87 |
| Ti2–Si3 | 2.548 | 1 | 0.347 | 1.20 | 1.35 |
| Ti2–Si3 | 2.580 | 1 | 0.344 | 1.21 | 1.37 |
| Ti2–Si2 | 2.588 | 1 | 0.320 | 1.22 | 1.37 |
| Ti2–Si2 | 2.589 | 1 | 0.319 | 1.22 | 1.37 |
| Ti2–Si1 | 2.608 | 1 | 0.315 | 1.23 | 1.38 |
| Ti2–Si1 | 2.609 | 1 | 0.314 | 1.23 | 1.38 |
| Ti1–Si1 | 2.682 | 1 | 0.282 | 1.26 | 1.42 |
| Ti1–Si1 | 2.683 | 1 | 0.282 | 1.26 | 1.42 |
| Ti1–Si2 | 2.696 | 1 | 0.281 | 1.27 | 1.43 |
| Ti1–Si2 | 2.697 | 1 | 0.280 | 1.27 | 1.43 |
| Ti3–Si3 | 2.787 | 2 | 0.248 | 1.31 | 1.48 |
| Sc2–H9 | 2.004 | 1 | 0.314 | 1.16 | 0.84 |
| Sc2–H28 | 2.021 | 1 | 0.279 | 1.17 | 0.85 |
| Sc1–H30 | 2.026 | 1 | 0.298 | 1.18 | 0.85 |
| Sc1–H30 | 2.027 | 1 | 0.297 | 1.18 | 0.85 |
| Sc2–H26 | 2.063 | 1 | 0.279 | 1.18 | 0.89 |
| Sc2–H26 | 2.070 | 1 | 0.275 | 1.18 | 0.89 |
| Sc2–H24 | 2.072 | 1 | 0.278 | 1.18 | 0.89 |
| Sc1–H27 | 2.075 | 1 | 0.271 | 1.18 | 0.89 |
| Sc1–H27 | 2.082 | 1 | 0.267 | 1.19 | 0.90 |
| Sc2–H24 | 2.089 | 1 | 0.267 | 1.19 | 0.90 |
| Sc1–H12 | 2.106 | 1 | 0.261 | 1.20 | 0.91 |
| Sc2–H13 | 2.110 | 1 | 0.255 | 1.20 | 0.91 |
| Sc2–H13 | 2.114 | 1 | 0.253 | 1.20 | 0.91 |
| Sc1–H12 | 2.126 | 1 | 0.250 | 1.19 | 0.94 |
| Sc1–H15 | 2.153 | 1 | 0.236 | 1.21 | 0.95 |
| Sc2–H16 | 2.357 | 1 | 0.125 | 1.30 | 1.06 |
| Sc1–H14 | 2.365 | 1 | 0.123 | 1.30 | 1.06 |
| Sc1–H5 | 2.377 | 1 | 0.120 | 1.28 | 1.09 |
| Sc2–H10 | 2.377 | 1 | 0.122 | 1.28 | 1.09 |
| Sc1–Si1 | 2.747 | 1 | 0.245 | 1.26 | 1.48 |
| Sc1–Si2 | 2.830 | 1 | 0.202 | 1.27 | 1.56 |
| Sc2–Si3 | 2.875 | 1 | 0.190 | 1.29 | 1.58 |
| Ti1–Ti2 | 3.255 | 1 | 0.184 | 1.66 | 1.59 |

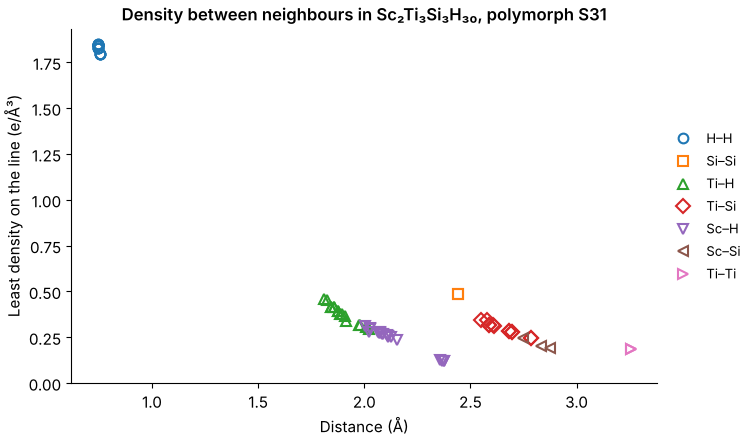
The least electron density on the straight line between each pair of neighbours, against their distance.

This is the density in e/Å³ along the densest contact of each pair of elements, against the share of the way from the first atom to the second.

| Share | H–H, 0.74 Å | Si–Si, 2.44 Å | Ti–H, 1.81 Å | Ti–Si, 2.55 Å | Sc–H, 2.00 Å | Sc–Si, 2.75 Å | Ti–Ti, 3.26 Å |
| --- | --- | --- | --- | --- | --- | --- | --- |
| 0.15 | 2.39 | 8.98 | 16.9 | 9.53 | 11.9 | 7.27 | 6.29 |
| 0.20 | 2.22 | 2.26 | 9.99 | 5.76 | 7.45 | 4.33 | 2.49 |
| 0.25 | 2.09 | 0.843 | 7.37 | 2.81 | 5.33 | 2.07 | 0.901 |
| 0.30 | 2 | 0.58 | 4.74 | 1.3 | 3.3 | 0.925 | 0.382 |
| 0.35 | 1.93 | 0.528 | 2.8 | 0.656 | 1.87 | 0.452 | 0.236 |
| 0.40 | 1.88 | 0.506 | 1.61 | 0.418 | 1.04 | 0.287 | 0.196 |
| 0.45 | 1.86 | 0.493 | 0.962 | 0.351 | 0.599 | 0.246 | 0.187 |
| 0.50 | 1.85 | 0.488 | 0.635 | 0.354 | 0.396 | 0.257 | 0.184 |
| 0.55 | 1.86 | 0.493 | 0.496 | 0.387 | 0.322 | 0.294 | 0.185 |
| 0.60 | 1.88 | 0.507 | 0.462 | 0.435 | 0.319 | 0.346 | 0.192 |
| 0.65 | 1.93 | 0.53 | 0.49 | 0.49 | 0.359 | 0.406 | 0.228 |
| 0.70 | 2 | 0.582 | 0.566 | 0.553 | 0.438 | 0.468 | 0.368 |
| 0.75 | 2.09 | 0.845 | 0.693 | 0.746 | 0.564 | 0.585 | 0.879 |
| 0.80 | 2.22 | 2.26 | 0.876 | 1.82 | 0.755 | 1.24 | 2.46 |
| 0.85 | 2.39 | 8.98 | 1.13 | 7.42 | 1.03 | 5.22 | 6.24 |

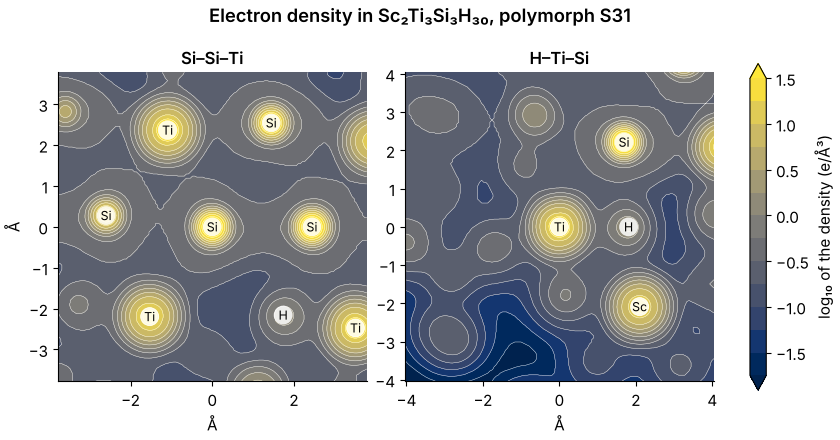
The density of all electrons in planes through Si–Si–Ti and H–Ti–Si, with contours a quarter of a decade apart. Atoms within 0.35 Å of a plane are labelled.

The electron localisation function, ELF, is near 1 where electrons pair, 0.5 in a uniform gas, and near 0 between closed shells. It was found from the smooth valence orbitals on a grid of 20×30×150 points, so it is only qualitative near a nucleus, and means nothing inside the cores. These are its values along the same lines.

| Share | H–H | Si–Si | Ti–H | Ti–Si | Sc–H | Sc–Si | Ti–Ti |
| --- | --- | --- | --- | --- | --- | --- | --- |
| 0.25 | 1.00 | 0.70 | 0.81 | 0.72 | 0.86 | 0.79 | 0.38 |
| 0.30 | 1.00 | 0.81 | 0.80 | 0.50 | 0.84 | 0.54 | 0.14 |
| 0.35 | 1.00 | 0.86 | 0.71 | 0.25 | 0.75 | 0.23 | 0.10 |
| 0.40 | 1.00 | 0.89 | 0.52 | 0.16 | 0.54 | 0.13 | 0.19 |
| 0.45 | 1.00 | 0.89 | 0.31 | 0.26 | 0.28 | 0.21 | 0.31 |
| 0.50 | 1.00 | 0.89 | 0.18 | 0.47 | 0.13 | 0.45 | 0.35 |
| 0.55 | 1.00 | 0.89 | 0.16 | 0.70 | 0.13 | 0.68 | 0.29 |
| 0.60 | 1.00 | 0.89 | 0.27 | 0.81 | 0.27 | 0.77 | 0.16 |
| 0.65 | 1.00 | 0.87 | 0.48 | 0.83 | 0.53 | 0.79 | 0.09 |
| 0.70 | 1.00 | 0.82 | 0.73 | 0.82 | 0.83 | 0.77 | 0.11 |
| 0.75 | 1.00 | 0.71 | 0.92 | 0.75 | 0.97 | 0.68 | 0.35 |

| Pair | Mean ELF where the density is least |
| --- | --- |
| H–H | 1.00 |
| Si–Si | 0.89 |
| Ti–H | 0.22 |
| Ti–Si | 0.32 |
| Sc–H | 0.13 |
| Sc–Si | 0.18 |
| Ti–Ti | 0.35 |

Only the outer shell of Si counts in this ELF, which raises it beside that element even where a bond is ionic. A high value there doesn't show covalent bonding.

Its maxima above 0.6 that lie over 0.45 Å from every nucleus mark bonding pairs, lone pairs, or the closed outer shell of an anion or a cation. One this close to a heavy atom can lie inside its core. In a void with almost no density the function is unreliable. Those over 0.5 Å beyond the nearest atom's covalent radius aren't listed. This is the highest beside each site.

| Nearest site | ELF | Fractional position | Distance (Å) | Next nearest | Its distance (Å) |
| --- | --- | --- | --- | --- | --- |
| H7 | 1.00 | 0.600 0.400 0.620 | 0.46 | H2 | 0.51 |
| H3 | 1.00 | 0.600 0.400 0.753 | 0.63 | H23 | 0.71 |
| H2 | 1.00 | 0.600 0.333 0.640 | 0.56 | H7 | 0.59 |
| H4 | 1.00 | 0.600 0.433 0.893 | 0.46 | H21 | 0.52 |
| H21 | 1.00 | 0.600 0.400 0.893 | 0.52 | H4 | 0.62 |
| H23 | 1.00 | 0.500 0.467 0.740 | 0.54 | H3 | 0.58 |
| H1 | 1.00 | 0.500 0.900 0.573 | 0.52 | H25 | 0.90 |
| H17 | 1.00 | 0.900 0.933 0.700 | 0.59 | H22 | 0.70 |
| H8 | 1.00 | 0.900 0.933 0.807 | 0.47 | H18 | 0.49 |
| H18 | 1.00 | 0.900 0.900 0.807 | 0.46 | H8 | 0.60 |
| H22 | 1.00 | 0.900 0.900 0.700 | 0.63 | H17 | 0.66 |

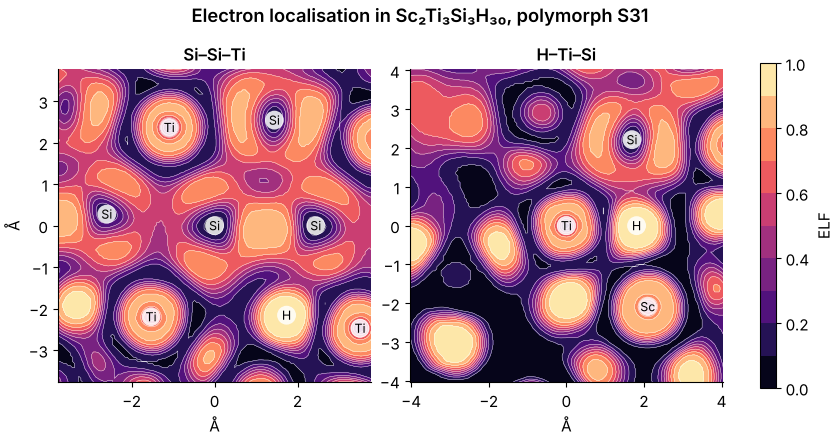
The electron localisation function of the valence electrons in planes through Si–Si–Ti and H–Ti–Si. Atoms within 0.35 Å of a plane are labelled, and values inside their cores mean nothing. Any specks or ragged edges where the density is low are numerical noise.

VASP averages an electron's electrostatic energy in the smooth density over a small sphere round each nucleus. Between atoms of one element, a lower energy tends to bind the core electrons more tightly. It isn't a core level, which also feels exchange and correlation, and the true shape of the atom's own shells inside its sphere. So calculated core levels can split by more or less. These are VASP's values in eV, with the atoms in order of atomic number.

```
 average (electrostatic) potential at core
       1 -35.9385       2 -36.2080       3 -36.1699       4 -36.2105       5 -36.8765
       6 -36.1578       7 -36.2086       8 -36.1447       9 -34.8321      10 -36.9638
      11 -34.8823      12 -33.9615      13 -34.9694      14 -36.8830      15 -34.5702
      16 -36.9822      17 -36.2224      18 -36.1474      19 -36.1544      20 -35.8828
      21 -36.2089      22 -36.2197      23 -36.1757      24 -34.1410      25 -35.9474
      26 -34.2040      27 -34.0430      28 -35.2226      29 -35.8781      30 -35.0454
      31 -89.8426      32 -90.1524      33 -90.1778      34-106.1238      35-106.1241
      36-107.1427      37-106.6137      38-107.4015
```

| Site | Energy at the core (eV) | Below the element's mean (eV) | Madelung potential of the Bader charges (V) | Of the nominal charges (V) |
| --- | --- | --- | --- | --- |
| Sc1 | -106.124 | 0.00 | -13.45 | +211.87 |
| Sc2 | -106.124 | 0.00 | -15.02 | +160.70 |
| Ti1 | -107.143 | +0.09 | -12.00 | +286.48 |
| Ti2 | -106.614 | -0.44 | -12.30 | +395.24 |
| Ti3 | -107.401 | +0.35 | -14.93 | +230.36 |
| Si1 | -89.843 | -0.21 | +7.57 | +398.48 |
| Si2 | -90.152 | +0.09 | +4.59 | +403.33 |
| Si3 | -90.178 | +0.12 | +3.71 | +379.78 |
| H1 | -35.938 | +0.22 | -1.41 | -154.47 |
| H2 | -36.208 | +0.49 | -1.49 | -253.95 |
| H3 | -36.170 | +0.45 | – | -333.90 |
| H4 | -36.211 | +0.50 | -0.97 | -278.38 |
| H5 | -36.877 | +1.16 | +0.47 | -3.83 |
| H6 | -36.158 | +0.44 | -1.08 | -209.70 |
| H7 | -36.209 | +0.49 | -1.64 | -232.25 |
| H8 | -36.145 | +0.43 | -1.54 | -330.79 |
| H9 | -34.832 | -0.88 | +9.24 | +200.47 |
| H10 | -36.964 | +1.25 | -0.56 | -41.09 |
| H11 | -34.882 | -0.83 | +9.64 | +404.71 |
| H12 | -33.962 | -1.75 | +8.85 | +168.35 |
| H13 | -34.969 | -0.75 | +9.19 | +329.44 |
| H14 | -36.883 | +1.17 | +0.57 | -11.09 |
| H15 | -34.570 | -1.14 | +10.64 | +250.84 |
| H16 | -36.982 | +1.27 | -0.48 | -47.13 |
| H17 | -36.222 | +0.51 | -1.56 | -294.17 |
| H18 | -36.147 | +0.43 | -1.00 | -324.03 |
| H19 | -36.154 | +0.44 | -0.97 | -231.65 |
| H20 | -35.883 | +0.17 | -1.49 | -66.86 |
| H21 | -36.209 | +0.49 | -1.38 | -291.36 |
| H22 | -36.220 | +0.50 | -1.46 | -304.10 |
| H23 | -36.176 | +0.46 | – | -330.34 |
| H24 | -34.141 | -1.57 | +7.85 | +125.62 |
| H25 | -35.947 | +0.23 | -2.28 | -98.04 |
| H26 | -34.204 | -1.51 | +9.93 | +163.70 |
| H27 | -34.043 | -1.67 | +11.46 | +214.34 |
| H28 | -35.223 | -0.49 | +10.60 | +324.33 |
| H29 | -35.878 | +0.16 | -0.58 | -127.60 |
| H30 | -35.045 | -0.67 | +10.04 | +367.67 |

The Madelung potentials are Ewald sums over point charges at the other nuclei. A higher one binds electrons more tightly, but it leaves out the atom's own charge and the shapes of its neighbours, so it need not follow small shifts. Their energy, E = ½ Σ qV, is -2.23 eV per atom with the Bader charges and 143.52 with the nominal ones.

## Powder patterns and thermal motion of polymorph S31

DFT here is VASP in r²SCAN+rVV10.

The phonons here are calculated in the learned interatomic potential that was used for the structure search.

A powder pattern is how a laboratory would recognise the phase. The lines' places follow from the cell by Bragg's law, λ = 2d sin θ, and their strengths from the structure factor F = Σ f·exp(−2π² g·U·g)·exp(2πi g·r), summed over the atoms. Here g is the reciprocal vector of length 1/d, r an atom's place, U its tensor of mean square displacements, and f its scattering strength. For X-rays f starts at the atomic number and falls with sin θ/λ, and for neutrons it's a fixed length, which doesn't grow with the atomic number. Both come from standard tables for neutral, natural atoms. The wavelength is set to λ = 1.5406 Å (copper Kα₁) throughout.

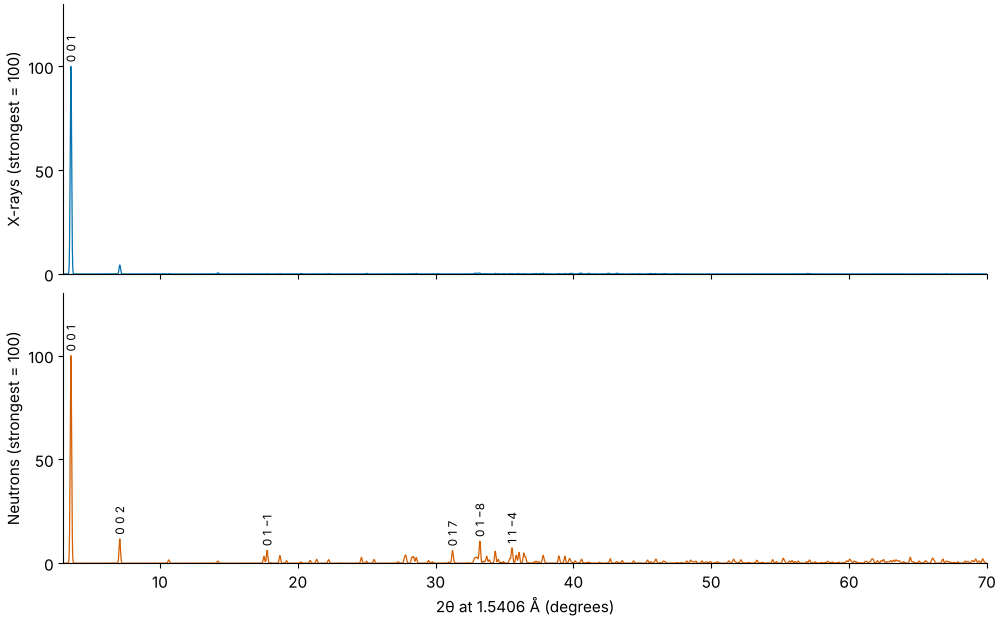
The calculated powder pattern of S31, for X-rays (top) and neutrons (bottom). Lines are given a full width of 0.12°, and some strong peaks are labelled, in the conventional cell of S31, by the reflection that adds the most at their top.

### Polymorph S31

DFT's static cell, in P1, has a = 3.233, b = 5.053 and c = 24.939 Å, with α = 92.1°, β = 90.8° and γ = 90.0°. No thermal expansion could be calculated for it, so that cell is used, and a warm sample's lines would shift.

Its harmonic phonons in the learned potential aren't all real as interpolated, so no thermal factors are applied, and the lines at high angles are too strong.

#### The strongest X-ray line, worked through

For 0 0 1, d = 24.9205 Å, so 2θ = 3.54° and sin θ/λ = 0.0201 per Å. Each element's sum is over its atoms in the calculated cell of 38, and holds their phases.

| Element | f (electrons) | Sum, real part | Imaginary part |
| --- | --- | --- | --- |
| H | 0.99 | −0.164 | −3.248 |
| Si | 13.90 | −0.297 | 2.901 |
| Sc | 20.85 | −0.255 | 1.213 |
| Ti | 21.85 | −0.640 | 2.442 |

Adding f times each sum gives |F| = 118.1 electrons. The line's strength is |F|² times the number of equivalent reflections, 2, times the Lorentz and polarisation factor (1 + cos²2θ)/(sin²θ·cos θ) = 2090.3. Neutrons have the same form without the factor 1 + cos²2θ.

#### Lines

From 2θ = 3.1° to 70°, 75 distinct reflections reach 1% of the strongest for X-rays or for neutrons. Reflections that overlap are listed apart.

| h k l | d (Å) | 2θ (°) | Equivalents | X-ray F (electrons) | X-ray strength (strongest = 100) | Neutron F (fm) | Neutron strength (strongest = 100) |
| --- | --- | --- | --- | --- | --- | --- | --- |
| 0 0 1 | 24.9205 | 3.54 | 2 | 118.1 | 100.0 | 30.7 | 100.0 |
| 0 0 2 | 12.4602 | 7.09 | 2 | 49.4 | 4.3 | 21.0 | 11.7 |
| 0 0 3 | 8.3068 | 10.64 | 2 | 12.8 | 0.1 | 11.5 | 1.6 |
| 0 0 4 | 6.2301 | 14.20 | 2 | 36.7 | 0.6 | 12.3 | 1.0 |
| 0 1 0 | 5.0501 | 17.55 | 2 | 4.5 | 0.0 | 27.4 | 3.3 |
| 0 1 −1 | 4.9844 | 17.78 | 2 | 6.7 | 0.0 | 35.9 | 5.5 |
| 0 1 −2 | 4.7398 | 18.71 | 2 | 21.4 | 0.1 | 30.7 | 3.7 |
| 0 1 2 | 4.6229 | 19.18 | 2 | 9.9 | 0.0 | 17.6 | 1.1 |
| 0 1 3 | 4.2481 | 20.89 | 2 | 5.3 | 0.0 | 20.5 | 1.3 |
| 0 0 6 | 4.1534 | 21.38 | 2 | 18.4 | 0.1 | 24.6 | 1.8 |
| 0 1 −4 | 3.9938 | 22.24 | 2 | 30.2 | 0.2 | 24.7 | 1.7 |
| 0 1 −5 | 3.6127 | 24.62 | 2 | 8.9 | 0.0 | 35.2 | 2.8 |
| 0 1 5 | 3.4855 | 25.54 | 2 | 18.5 | 0.0 | 28.8 | 1.8 |
| 1 0 −1 | 3.2113 | 27.76 | 2 | 12.5 | 0.0 | 39.3 | 2.8 |
| 1 0 1 | 3.2003 | 27.86 | 2 | 13.8 | 0.0 | 42.4 | 3.2 |
| 0 1 6 | 3.1529 | 28.28 | 2 | 9.6 | 0.0 | 39.9 | 2.8 |
| 1 0 −2 | 3.1393 | 28.41 | 2 | 18.3 | 0.0 | 41.5 | 3.0 |
| 1 0 2 | 3.1189 | 28.60 | 2 | 19.2 | 0.0 | 38.0 | 2.5 |
| 1 0 −3 | 3.0263 | 29.49 | 2 | 14.9 | 0.0 | 27.9 | 1.3 |
| 0 1 7 | 2.8618 | 31.23 | 2 | 25.8 | 0.1 | 64.1 | 6.0 |
| 1 0 −5 | 2.7289 | 32.79 | 2 | 24.2 | 0.0 | 31.4 | 1.3 |
| 1 1 0 | 2.7216 | 32.88 | 2 | 57.1 | 0.2 | 27.6 | 1.0 |
| 1 1 −1 | 2.7145 | 32.97 | 2 | 22.9 | 0.0 | 40.5 | 2.2 |
| −1 1 1 | 2.7052 | 33.09 | 2 | 73.4 | 0.4 | 30.9 | 1.2 |
| 1 0 5 | 2.6957 | 33.21 | 2 | 25.6 | 0.0 | 33.4 | 1.4 |
| 0 1 −8 | 2.6948 | 33.22 | 2 | 23.3 | 0.0 | 81.6 | 8.6 |
| −1 1 2 | 2.6564 | 33.71 | 2 | 39.5 | 0.1 | 50.7 | 3.2 |
| 1 1 2 | 2.6421 | 33.90 | 2 | 33.8 | 0.1 | 35.5 | 1.6 |
| 1 1 −3 | 2.6101 | 34.33 | 2 | 51.5 | 0.2 | 43.0 | 2.2 |
| 0 1 8 | 2.6098 | 34.33 | 2 | 36.3 | 0.1 | 53.8 | 3.5 |
| 1 −1 3 | 2.5943 | 34.55 | 2 | 53.0 | 0.2 | 39.5 | 1.9 |
| 1 0 6 | 2.5346 | 35.39 | 2 | 54.3 | 0.2 | 42.8 | 2.1 |
| 0 2 0 | 2.5250 | 35.52 | 2 | 15.8 | 0.0 | 53.0 | 3.2 |
| 1 1 −4 | 2.5225 | 35.56 | 2 | 35.4 | 0.1 | 56.2 | 3.6 |
| 0 2 −1 | 2.5213 | 35.58 | 2 | 37.7 | 0.1 | 32.5 | 1.2 |
| 0 2 1 | 2.5032 | 35.84 | 2 | 32.5 | 0.1 | 40.0 | 1.8 |
| 1 −1 4 | 2.5030 | 35.85 | 2 | 30.4 | 0.1 | 42.3 | 2.0 |
| −1 1 4 | 2.4882 | 36.07 | 2 | 35.3 | 0.1 | 63.3 | 4.5 |
| 1 1 4 | 2.4665 | 36.40 | 2 | 41.8 | 0.1 | 55.9 | 3.4 |
| 0 1 −9 | 2.4655 | 36.41 | 2 | 16.7 | 0.0 | 35.1 | 1.3 |
| 0 2 2 | 2.4576 | 36.53 | 2 | 28.4 | 0.0 | 50.9 | 2.8 |
| 1 0 7 | 2.3774 | 37.81 | 2 | 67.1 | 0.3 | 59.6 | 3.6 |
| 0 2 4 | 2.3115 | 38.93 | 2 | 52.1 | 0.1 | 44.5 | 1.9 |
| 1 1 −6 | 2.3091 | 38.97 | 2 | 30.3 | 0.0 | 43.3 | 1.8 |
| 1 −1 6 | 2.2860 | 39.38 | 2 | 34.5 | 0.1 | 46.7 | 2.1 |
| 0 2 −5 | 2.2858 | 39.39 | 2 | 56.8 | 0.2 | 36.5 | 1.3 |
| 0 0 11 | 2.2655 | 39.76 | 2 | 45.6 | 0.1 | 38.7 | 1.4 |
| 1 1 6 | 2.2451 | 40.13 | 2 | 25.5 | 0.0 | 35.0 | 1.1 |
| 0 2 5 | 2.2206 | 40.59 | 2 | 88.1 | 0.4 | 46.2 | 1.9 |
| 1 0 −9 | 2.1170 | 42.68 | 2 | 63.1 | 0.2 | 51.1 | 2.1 |
| 0 0 12 | 2.0767 | 43.55 | 2 | 45.0 | 0.1 | 39.6 | 1.2 |
| 0 1 11 | 2.0399 | 44.37 | 2 | 8.1 | 0.0 | 37.3 | 1.1 |
| 0 2 −8 | 1.9969 | 45.38 | 2 | 45.4 | 0.1 | 44.8 | 1.5 |
| 1 −2 2 | 1.9719 | 45.99 | 2 | 57.8 | 0.1 | 38.3 | 1.1 |
| −1 2 4 | 1.8854 | 48.23 | 2 | 16.5 | 0.0 | 39.6 | 1.0 |
| 1 2 4 | 1.8752 | 48.51 | 2 | 11.5 | 0.0 | 46.2 | 1.4 |
| 1 −1 10 | 1.8460 | 49.33 | 2 | 10.0 | 0.0 | 40.1 | 1.0 |
| 1 2 6 | 1.7690 | 51.63 | 2 | 14.2 | 0.0 | 43.7 | 1.1 |
| 1 −2 7 | 1.7525 | 52.15 | 2 | 19.4 | 0.0 | 52.9 | 1.6 |
| 0 2 −11 | 1.7171 | 53.31 | 2 | 19.5 | 0.0 | 44.2 | 1.1 |
| 0 3 0 | 1.6834 | 54.46 | 2 | 13.9 | 0.0 | 48.7 | 1.3 |
| −1 2 8 | 1.6624 | 55.21 | 2 | 7.2 | 0.0 | 56.0 | 1.7 |
| 1 2 8 | 1.6494 | 55.68 | 2 | 8.3 | 0.0 | 44.2 | 1.0 |
| 1 2 −9 | 1.6442 | 55.87 | 2 | 26.7 | 0.0 | 46.8 | 1.1 |
| 0 3 4 | 1.6106 | 57.14 | 2 | 6.8 | 0.0 | 49.6 | 1.2 |
| 0 3 −8 | 1.5037 | 61.63 | 2 | 26.3 | 0.0 | 48.3 | 1.0 |
| 0 3 7 | 1.5012 | 61.75 | 2 | 14.2 | 0.0 | 56.9 | 1.5 |
| −1 1 14 | 1.4846 | 62.51 | 2 | 18.4 | 0.0 | 59.4 | 1.6 |
| 0 1 16 | 1.4735 | 63.03 | 2 | 56.7 | 0.1 | 52.8 | 1.2 |
| 0 0 17 | 1.4659 | 63.40 | 2 | 23.9 | 0.0 | 59.6 | 1.5 |
| −2 1 6 | 1.4446 | 64.45 | 2 | 8.6 | 0.0 | 64.1 | 1.7 |
| −1 1 15 | 1.4133 | 66.06 | 2 | 11.1 | 0.0 | 62.6 | 1.6 |
| 1 1 15 | 1.3991 | 66.81 | 2 | 12.1 | 0.0 | 68.6 | 1.9 |
| 1 1 −16 | 1.3700 | 68.42 | 2 | 20.2 | 0.0 | 51.3 | 1.0 |
| 1 −1 16 | 1.3568 | 69.19 | 2 | 20.5 | 0.0 | 57.4 | 1.3 |

### Limits

Texture, absorption, anomalous scattering and diffuse scattering are left out. The peaks' angles have no error bar, since the learned potential's relaxed structure is too far from DFT's for their lines to be compared. No thermal factors or expansion could be calculated for S31, since too many of its interpolated phonons in the learned potential are imaginary. Ordinary hydrogen gives neutrons a large incoherent background, and the deuteride's strengths would differ.

## Optical properties of Sc2Ti3Si3H30 in polymorph S31

It is one ordered structure, in space group P1.

#### Set-up

The cell has 38 atoms, and these vectors in Å, which fix the axes x, y and z and all fractional coordinates: a₁ = (3.2329, -0.0005, 0.0019); a₂ = (-0.0010, 5.0533, 0.0047); a₃ = (-0.3485, -0.9173, 24.9195). The ground state is that of r²SCAN+rVV10 in VASP, at 600 eV on a 10×7×2 mesh, with 100 valence electrons.

```
       N       E                     dE             d eps       ncg     rms          rms(c)
DAV:   1    -0.217841002630E+03   -0.21784E+03   -0.43173E+01 22040   0.336E+01    0.164E+01
DAV:   2    -0.313620450633E+03   -0.95779E+02   -0.29751E+02 23560   0.123E+02    0.528E+01
DAV:   3    -0.213664142204E+03    0.99956E+02   -0.27905E+02 21704   0.899E+01    0.170E+01
DAV:   4    -0.209757496938E+03    0.39066E+01   -0.23434E+01 21624   0.318E+01    0.826E+00
DAV:   5    -0.208634608564E+03    0.11229E+01   -0.38289E+00 22160   0.136E+01    0.587E+00
DAV:   6    -0.207667784115E+03    0.96682E+00   -0.14819E+00 22472   0.758E+00    0.383E+00
DAV:   7    -0.207353199270E+03    0.31458E+00   -0.72900E-01 23040   0.445E+00    0.248E+00
DAV:   8    -0.207296051852E+03    0.57147E-01   -0.12577E-01 22864   0.214E+00    0.188E+00
DAV:   9    -0.207266434911E+03    0.29617E-01   -0.34907E-02 22648   0.106E+00    0.145E+00
DAV:  10    -0.207212865074E+03    0.53570E-01   -0.92229E-02 22400   0.205E+00    0.372E-01
DAV:  11    -0.207212194166E+03    0.67091E-03   -0.29699E-02 21736   0.889E-01    0.222E-01
DAV:  12    -0.207211720643E+03    0.47352E-03   -0.21620E-03 22536   0.341E-01    0.174E-01
DAV:  13    -0.207210439883E+03    0.12808E-02   -0.20912E-03 22008   0.365E-01    0.103E-01
DAV:  14    -0.207210328729E+03    0.11115E-03   -0.12098E-03 21592   0.207E-01    0.375E-02
DAV:  15    -0.207210283392E+03    0.45336E-04   -0.16062E-04 20056   0.870E-02    0.174E-02
DAV:  16    -0.207210239505E+03    0.43887E-04   -0.68064E-05 18528   0.626E-02    0.108E-02
DAV:  17    -0.207210242112E+03   -0.26066E-05   -0.79913E-05 17280   0.446E-02
   1 F= -.20721024E+03 E0= -.20719866E+03  d E =-.231600E-01
```

Its density was then held while many empty bands were found on other meshes. ε₂ is the sum of the squared dipoles of all the vertical transitions at each energy, broadened by Gaussians of 0.2 eV, and ε₁ follows from it by the Kramers–Kronig relation. This treats electrons and holes as independent, so it has no excitons, no local fields and no transitions that need a phonon. These are the optical run's main settings.

```
ENCUT = 600
NBANDS = 176
ISMEAR = 0
SIGMA = 0.2
METAGGA = R2SCAN
LUSE_VDW = True
BPARAM = 11.95
CPARAM = 0.0093
ICHARG = 11
LOPTICS = True
OMEGAMAX = 120
NEDOS = 12001
CSHIFT = 0.01
```

#### Convergence

Bands cross the Fermi level, so there is no gap, and the free electrons screen light with a plasma energy ωp, which their velocities at the Fermi level set. The run has no spin. Magnetic order or a larger cell, which it doesn't allow, could open a gap. A run is complete up to its top band's lowest level, measured from the Fermi level, and VASP rounds the number of bands up to suit its processors.

On the 15×10×2 mesh VASP gives this tensor of ωp², in eV²:

```
 plasma frequency squared (from intraband transitions)
       6.693       0.048       0.004
       0.048       1.053       0.001
       0.004       0.001       0.000
```

On the 16×10×2 mesh VASP gives this tensor of ωp², in eV²:

```
 plasma frequency squared (from intraband transitions)
       6.505       0.034       0.004
       0.034       1.011       0.001
       0.004       0.001       0.000
```

On the 17×11×2 mesh VASP gives this tensor of ωp², in eV²:

```
 plasma frequency squared (from intraband transitions)
       6.354       0.017       0.004
       0.017       1.055       0.001
       0.004       0.001       0.000
```

| Mesh | Distinct points | Bands | Complete to (eV) | ωp² along x (eV²) | Along y | Along z |
| --- | --- | --- | --- | --- | --- | --- |
| 15×10×2 | 152 | 176 | 20.93 | 6.69 | 1.05 | 0.00 |
| 16×10×2 | 164 | 176 | 20.92 | 6.50 | 1.01 | 0.00 |
| 17×11×2 | 188 | 176 | 20.91 | 6.35 | 1.05 | 0.00 |

A metal's sums are rough, so the meshes are averaged. The free electrons add −ωp² / (ω (ω + iγ)) to the tensor, with an assumed damping γ of 0.1 eV. VASP's mean ωp² is 2.519 eV², whose root is 1.59 eV. That is rough, and its filling is smeared by 0.2 eV. The calculation of the carriers, which interpolates the bands to a far denser mesh, gave principal plasma energies of under 0.01, 1.068 and 2.690 eV. Those are used from here on, along their own axes: under 0.01 eV along (0.00, 0.00, 1.00), 1.068 eV along (-0.01, 1.00, 0.00) and 2.690 eV along (1.00, 0.01, 0.00).

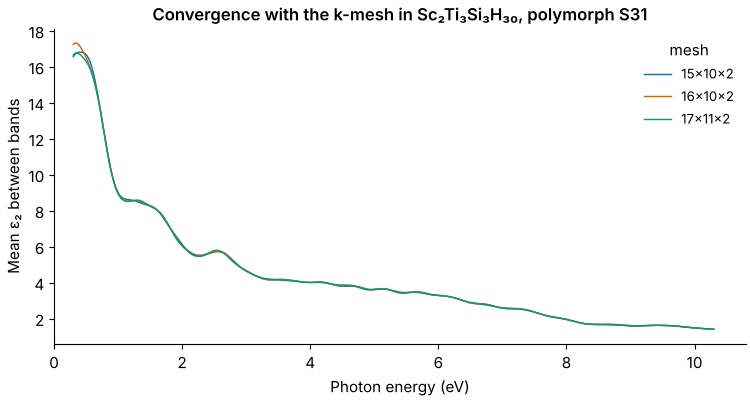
The mean ε₂ of transitions between bands on each k-mesh, as calculated, with no shift and no further smoothing.

#### The spectrum

 These are rows of VASP's imaginary part, every 0.1 eV and then every 0.5, on the 17×11×2 mesh, which has only the transitions between bands.

```
  frequency dependent IMAGINARY DIELECTRIC FUNCTION (independent particle, no local field effects) density-density
     E(ev)      X         Y         Z
    0.100000   19.472761    7.777626    0.837559
    0.200000   30.137937   12.739114    1.894484
    0.300000   31.528207   15.201777    3.235516
    0.400000   28.715614   16.653446    4.696374
    0.500000   24.927244   18.012482    5.966516
    0.600000   20.425989   19.264943    6.867507
    0.700000   15.504121   19.102306    7.443755
    0.800000   11.287043   16.805982    7.716608
    0.900000    8.601886   13.787032    7.759397
    1.000000    7.476681   11.503438    7.857591
    1.100000    7.405228    9.972321    8.243768
    1.200000    7.850189    8.936012    8.791854
    1.300000    8.363078    8.350201    9.048145
    1.400000    8.571975    7.946176    8.883966
    1.500000    8.471793    7.519996    8.745159
    1.600000    8.215931    7.120905    8.811187
    1.700000    7.709838    6.691779    8.713247
    1.800000    6.891656    6.207239    8.226604
    1.900000    6.015234    5.887737    7.534892
    2.000000    5.360137    5.847329    6.915613
    2.100000    4.910734    5.884933    6.471002
    2.200000    4.554684    5.821969    6.218324
    2.300000    4.379385    5.773823    6.240128
    2.400000    4.478393    5.824353    6.522900
    2.500000    4.727953    5.791834    6.816826
    2.600000    4.913418    5.538603    6.782151
    2.700000    4.911484    5.177981    6.338542
    2.800000    4.761647    4.916553    5.742315
    2.900000    4.557434    4.832538    5.237216
    3.000000    4.278421    4.823266    4.895238
    3.100000    3.879519    4.784879    4.723777
    3.200000    3.485310    4.719939    4.709345
    3.300000    3.272846    4.619339    4.775383
    3.400000    3.245311    4.478592    4.816322
    3.500000    3.277068    4.369180    4.792565
    3.600000    3.301544    4.333775    4.726158
    3.700000    3.358224    4.331283    4.617149
    3.800000    3.473808    4.327431    4.414043
    3.900000    3.597155    4.359781    4.119919
    4.000000    3.683099    4.466374    3.851620
    4.100000    3.721068    4.593264    3.705590
    4.200000    3.708347    4.635598    3.639264
    4.300000    3.699299    4.557028    3.560034
    4.400000    3.778606    4.409357    3.461572
    4.500000    3.945324    4.258965    3.393589
    4.600000    4.078510    4.130832    3.355981
    4.700000    4.048996    4.018328    3.298683
    4.800000    3.859961    3.946225    3.219066
    4.900000    3.633936    3.976371    3.168649
    5.000000    3.494445    4.120964    3.171654
    5.100000    3.454365    4.289649    3.177469
    5.200000    3.428523    4.362454    3.101344
    5.300000    3.366160    4.317966    2.958171
    5.400000    3.298972    4.238842    2.866306
    5.500000    3.265838    4.182260    2.893702
    5.600000    3.252318    4.113358    3.002715
    5.700000    3.206561    3.987206    3.116084
    5.800000    3.111913    3.833792    3.182309
    5.900000    3.043150    3.719424    3.189385
    6.000000    3.075842    3.656445    3.134817
    6.100000    3.169618    3.592728    3.016233
    6.200000    3.224185    3.490966    2.855979
    6.300000    3.200974    3.361966    2.703258
    6.400000    3.146309    3.212904    2.591613
    6.500000    3.126346    3.043234    2.519861
    6.600000    3.158102    2.892102    2.482087
    6.700000    3.180028    2.793593    2.460420
    6.800000    3.110418    2.716726    2.422485
    6.900000    2.954192    2.632370    2.376851
    7.000000    2.790374    2.559479    2.371924
    7.100000    2.670687    2.514289    2.431684
    7.200000    2.600044    2.479272    2.511133
    7.300000    2.567099    2.430803    2.527240
    7.400000    2.538440    2.362280    2.454585
    7.500000    2.465685    2.273191    2.335709
    7.600000    2.350039    2.168082    2.218801
    7.700000    2.251035    2.063629    2.135550
    7.800000    2.185580    1.977544    2.088659
    7.900000    2.103857    1.914023    2.051632
    8.000000    1.980695    1.858699    2.000094
    8.100000    1.841066    1.784954    1.937185
    8.200000    1.721325    1.684990    1.885983
    8.300000    1.648735    1.593811    1.864705
    8.400000    1.624670    1.547850    1.869415
    8.500000    1.629463    1.541927    1.879038
    8.600000    1.636328    1.551685    1.876256
    8.700000    1.620277    1.554944    1.857926
    8.800000    1.577365    1.533565    1.831931
    8.900000    1.524353    1.491634    1.810546
    9.000000    1.484114    1.453080    1.803965
    9.100000    1.478372    1.437278    1.819489
    9.200000    1.505153    1.444032    1.853890
    9.300000    1.526874    1.450148    1.891780
    9.400000    1.516099    1.430205    1.928333
    9.500000    1.489032    1.389288    1.965578
    9.600000    1.468666    1.355830    1.981978
    9.700000    1.453859    1.340289    1.951018
    9.800000    1.437437    1.323836    1.882185
    9.900000    1.424043    1.291878    1.808192
   10.000000    1.419358    1.256256    1.747860
   10.100000    1.414765    1.230825    1.698123
   10.200000    1.399311    1.217911    1.651949
   10.300000    1.374359    1.220234    1.611668
   10.500000    1.389373    1.311870    1.647392
   11.000000    2.092496    2.771092    2.562415
   11.500000    2.436713    2.532421    2.628479
   12.000000    1.860723    1.788390    2.091896
   12.500000    1.573513    1.412357    1.351307
   13.000000    1.227413    1.201644    1.096086
   13.500000    1.066155    1.121573    1.011661
   14.000000    0.932090    1.030072    0.908523
   14.500000    0.852142    0.896051    0.894540
   15.000000    0.755402    0.768971    0.782677
   15.500000    0.665952    0.725003    0.717828
   16.000000    0.622007    0.624394    0.631199
   16.500000    0.554828    0.568657    0.574189
   17.000000    0.501951    0.504142    0.520244
   17.500000    0.470489    0.476925    0.473755
   18.000000    0.411115    0.421045    0.423302
   18.500000    0.369285    0.387482    0.376353
   19.000000    0.329163    0.364440    0.353452
   19.500000    0.293485    0.325709    0.321112
   20.000000    0.272383    0.295093    0.289746
   20.500000    0.233445    0.272125    0.269701
```

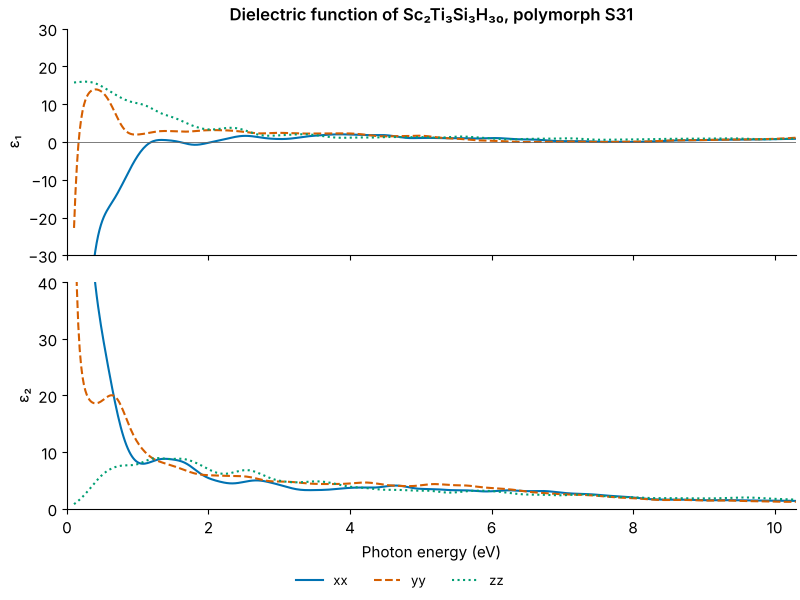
The real (top) and imaginary (bottom) diagonal parts of the dielectric tensor from independent transitions in r²SCAN+rVV10, with the free electrons' term. It is drawn from 0.1 eV, with the scales cut.

The table gives the tensor that results, in the axes above, each value as a mean over 0.02 eV. The complex index is n + ik = √ε, the absorption coefficient is α = 4πk/λ, and the reflectance face on is |(√ε − 1)/(√ε + 1)|². In the table n, k and α are those of the mean of the tensor's diagonal, and R is the mean over its three principal polarisations.

| Energy (eV) | ε₁ xx | ε₁ yy | ε₁ zz | ε₂ xx | ε₂ yy | ε₂ zz | n | k | α (1/µm) | R (%) |
| --- | --- | --- | --- | --- | --- | --- | --- | --- | --- | --- |
| 0.2 | -108.19 | 5.94 | 15.93 | 101.91 | 25.27 | 1.85 | 3.389 | 6.345 | 12.86 | 59.7 |
| 0.3 | -49.20 | 12.65 | 15.93 | 55.61 | 19.57 | 3.19 | 3.173 | 4.116 | 12.52 | 55.9 |
| 0.4 | -28.97 | 13.92 | 15.52 | 39.70 | 18.60 | 4.67 | 3.252 | 3.228 | 13.09 | 53.9 |
| 0.5 | -20.84 | 13.16 | 14.64 | 30.85 | 19.10 | 5.99 | 3.249 | 2.870 | 14.54 | 52.8 |
| 0.6 | -17.09 | 10.69 | 13.50 | 23.86 | 19.95 | 6.90 | 3.117 | 2.711 | 16.48 | 52.3 |
| 0.7 | -14.06 | 6.89 | 12.37 | 17.57 | 19.54 | 7.42 | 2.888 | 2.570 | 18.23 | 51.6 |
| 0.8 | -10.54 | 3.60 | 11.37 | 12.68 | 17.13 | 7.64 | 2.650 | 2.355 | 19.10 | 50.0 |
| 0.9 | -6.89 | 2.14 | 10.66 | 9.62 | 14.05 | 7.68 | 2.511 | 2.081 | 18.99 | 46.8 |
| 1.0 | -3.67 | 1.97 | 10.23 | 8.20 | 11.66 | 7.88 | 2.502 | 1.848 | 18.73 | 42.3 |
| 1.1 | -1.30 | 2.21 | 9.72 | 7.96 | 10.05 | 8.37 | 2.552 | 1.723 | 19.21 | 38.5 |
| 1.2 | 0.05 | 2.55 | 8.85 | 8.32 | 8.99 | 8.83 | 2.582 | 1.688 | 20.53 | 36.6 |
| 1.3 | 0.52 | 2.83 | 7.86 | 8.71 | 8.36 | 8.93 | 2.566 | 1.689 | 22.25 | 35.8 |
| 1.4 | 0.49 | 2.90 | 7.10 | 8.81 | 7.95 | 8.81 | 2.521 | 1.690 | 23.98 | 35.3 |
| 1.5 | 0.30 | 2.84 | 6.50 | 8.69 | 7.55 | 8.79 | 2.465 | 1.692 | 25.73 | 35.0 |
| 1.6 | -0.04 | 2.75 | 5.76 | 8.43 | 7.12 | 8.83 | 2.390 | 1.700 | 27.56 | 34.7 |
| 1.7 | -0.50 | 2.74 | 4.91 | 7.88 | 6.65 | 8.65 | 2.288 | 1.689 | 29.09 | 34.2 |
| 1.8 | -0.74 | 2.85 | 4.15 | 7.00 | 6.25 | 8.22 | 2.184 | 1.638 | 29.89 | 33.2 |
| 1.9 | -0.60 | 3.02 | 3.60 | 6.09 | 6.01 | 7.63 | 2.107 | 1.561 | 30.05 | 31.7 |
| 2.0 | -0.21 | 3.12 | 3.32 | 5.41 | 5.92 | 6.97 | 2.065 | 1.478 | 29.95 | 30.0 |
| 2.1 | 0.21 | 3.13 | 3.36 | 4.98 | 5.87 | 6.42 | 2.050 | 1.404 | 29.87 | 28.4 |
| 2.2 | 0.60 | 3.10 | 3.58 | 4.67 | 5.82 | 6.17 | 2.060 | 1.348 | 30.05 | 27.1 |
| 2.3 | 1.03 | 3.02 | 3.75 | 4.48 | 5.80 | 6.26 | 2.085 | 1.322 | 30.83 | 26.4 |
| 2.4 | 1.42 | 2.88 | 3.63 | 4.52 | 5.79 | 6.56 | 2.104 | 1.336 | 32.50 | 26.4 |
| 2.5 | 1.61 | 2.67 | 3.17 | 4.73 | 5.72 | 6.79 | 2.091 | 1.375 | 34.83 | 26.9 |
| 2.6 | 1.54 | 2.43 | 2.51 | 4.94 | 5.55 | 6.73 | 2.037 | 1.409 | 37.13 | 27.3 |
| 2.7 | 1.30 | 2.28 | 1.95 | 4.99 | 5.26 | 6.33 | 1.958 | 1.412 | 38.63 | 27.1 |
| 2.8 | 1.03 | 2.28 | 1.68 | 4.84 | 4.98 | 5.77 | 1.886 | 1.377 | 39.08 | 26.4 |
| 2.9 | 0.85 | 2.38 | 1.66 | 4.55 | 4.83 | 5.28 | 1.842 | 1.327 | 39.01 | 25.4 |
| 3.0 | 0.78 | 2.42 | 1.76 | 4.22 | 4.80 | 4.96 | 1.816 | 1.283 | 39.01 | 24.5 |
| 3.1 | 0.81 | 2.37 | 1.87 | 3.87 | 4.77 | 4.76 | 1.797 | 1.244 | 39.07 | 23.6 |
| 3.2 | 0.97 | 2.29 | 1.98 | 3.55 | 4.70 | 4.67 | 1.788 | 1.205 | 39.07 | 22.6 |
| 3.3 | 1.23 | 2.23 | 2.04 | 3.35 | 4.59 | 4.67 | 1.791 | 1.173 | 39.23 | 21.8 |
| 3.4 | 1.48 | 2.22 | 2.01 | 3.28 | 4.47 | 4.75 | 1.801 | 1.157 | 39.88 | 21.5 |
| 3.5 | 1.66 | 2.25 | 1.84 | 3.29 | 4.39 | 4.83 | 1.804 | 1.156 | 41.00 | 21.4 |
| 3.6 | 1.80 | 2.28 | 1.58 | 3.32 | 4.36 | 4.79 | 1.796 | 1.157 | 42.22 | 21.5 |
| 3.7 | 1.92 | 2.28 | 1.33 | 3.37 | 4.36 | 4.63 | 1.784 | 1.155 | 43.32 | 21.5 |
| 3.8 | 2.00 | 2.28 | 1.16 | 3.48 | 4.36 | 4.37 | 1.771 | 1.150 | 44.29 | 21.4 |
| 3.9 | 2.01 | 2.27 | 1.11 | 3.59 | 4.39 | 4.10 | 1.761 | 1.143 | 45.18 | 21.3 |
| 4.0 | 1.97 | 2.25 | 1.15 | 3.68 | 4.46 | 3.89 | 1.758 | 1.141 | 46.25 | 21.2 |
| 4.1 | 1.90 | 2.14 | 1.19 | 3.73 | 4.57 | 3.77 | 1.751 | 1.149 | 47.76 | 21.3 |
| 4.2 | 1.83 | 1.94 | 1.18 | 3.73 | 4.63 | 3.68 | 1.730 | 1.160 | 49.37 | 21.4 |
| 4.3 | 1.82 | 1.70 | 1.16 | 3.72 | 4.57 | 3.54 | 1.703 | 1.158 | 50.45 | 21.2 |
| 4.4 | 1.85 | 1.53 | 1.21 | 3.78 | 4.40 | 3.41 | 1.685 | 1.145 | 51.08 | 20.9 |
| 4.5 | 1.80 | 1.48 | 1.29 | 3.93 | 4.21 | 3.34 | 1.680 | 1.140 | 51.97 | 20.8 |
| 4.6 | 1.60 | 1.51 | 1.31 | 4.07 | 4.09 | 3.34 | 1.670 | 1.147 | 53.49 | 20.9 |
| 4.7 | 1.30 | 1.54 | 1.28 | 4.06 | 4.03 | 3.31 | 1.645 | 1.155 | 55.02 | 21.0 |
| 4.8 | 1.07 | 1.57 | 1.26 | 3.86 | 3.99 | 3.25 | 1.616 | 1.145 | 55.70 | 20.7 |
| 4.9 | 1.02 | 1.63 | 1.28 | 3.63 | 4.01 | 3.19 | 1.606 | 1.125 | 55.88 | 20.3 |
| 5.0 | 1.08 | 1.65 | 1.28 | 3.51 | 4.14 | 3.19 | 1.611 | 1.122 | 56.87 | 20.2 |
| 5.1 | 1.09 | 1.52 | 1.22 | 3.48 | 4.30 | 3.18 | 1.604 | 1.139 | 58.88 | 20.5 |
| 5.2 | 1.04 | 1.30 | 1.13 | 3.45 | 4.35 | 3.08 | 1.575 | 1.151 | 60.69 | 20.7 |
| 5.3 | 1.00 | 1.09 | 1.15 | 3.37 | 4.29 | 2.93 | 1.544 | 1.143 | 61.38 | 20.4 |
| 5.4 | 1.00 | 0.97 | 1.28 | 3.29 | 4.19 | 2.84 | 1.531 | 1.124 | 61.54 | 20.0 |
| 5.5 | 1.01 | 0.88 | 1.41 | 3.26 | 4.15 | 2.90 | 1.533 | 1.120 | 62.44 | 20.0 |
| 5.6 | 0.98 | 0.74 | 1.43 | 3.25 | 4.12 | 3.03 | 1.529 | 1.135 | 64.43 | 20.4 |
| 5.7 | 0.92 | 0.56 | 1.34 | 3.21 | 4.04 | 3.15 | 1.505 | 1.151 | 66.50 | 20.8 |
| 5.8 | 0.90 | 0.43 | 1.20 | 3.12 | 3.89 | 3.18 | 1.474 | 1.152 | 67.73 | 20.9 |
| 5.9 | 0.96 | 0.37 | 1.06 | 3.05 | 3.75 | 3.17 | 1.452 | 1.145 | 68.46 | 20.7 |
| 6.0 | 1.02 | 0.32 | 0.92 | 3.08 | 3.65 | 3.12 | 1.437 | 1.143 | 69.53 | 20.7 |
| 6.1 | 1.02 | 0.25 | 0.79 | 3.17 | 3.58 | 3.01 | 1.416 | 1.149 | 71.03 | 20.9 |
| 6.2 | 0.92 | 0.16 | 0.71 | 3.24 | 3.48 | 2.86 | 1.387 | 1.152 | 72.42 | 21.1 |
| 6.3 | 0.78 | 0.06 | 0.70 | 3.23 | 3.36 | 2.71 | 1.352 | 1.146 | 73.17 | 21.1 |
| 6.4 | 0.69 | -0.01 | 0.74 | 3.16 | 3.20 | 2.58 | 1.321 | 1.127 | 73.12 | 20.7 |
| 6.5 | 0.67 | -0.02 | 0.80 | 3.10 | 3.03 | 2.51 | 1.304 | 1.104 | 72.73 | 20.2 |
| 6.6 | 0.63 | 0.01 | 0.85 | 3.11 | 2.89 | 2.48 | 1.298 | 1.090 | 72.94 | 19.9 |
| 6.7 | 0.53 | 0.03 | 0.85 | 3.13 | 2.80 | 2.47 | 1.287 | 1.088 | 73.91 | 19.9 |
| 6.8 | 0.38 | 0.04 | 0.85 | 3.08 | 2.72 | 2.43 | 1.264 | 1.084 | 74.74 | 19.9 |
| 6.9 | 0.26 | 0.05 | 0.88 | 2.96 | 2.63 | 2.38 | 1.242 | 1.069 | 74.77 | 19.7 |
| 7.0 | 0.21 | 0.08 | 0.94 | 2.82 | 2.56 | 2.38 | 1.230 | 1.050 | 74.49 | 19.3 |
| 7.1 | 0.21 | 0.10 | 0.96 | 2.71 | 2.52 | 2.44 | 1.228 | 1.040 | 74.86 | 19.1 |
| 7.2 | 0.21 | 0.09 | 0.90 | 2.64 | 2.48 | 2.51 | 1.221 | 1.043 | 76.11 | 19.2 |
| 7.3 | 0.19 | 0.06 | 0.78 | 2.60 | 2.43 | 2.52 | 1.202 | 1.049 | 77.60 | 19.5 |
| 7.4 | 0.14 | 0.03 | 0.66 | 2.55 | 2.37 | 2.45 | 1.172 | 1.048 | 78.60 | 19.6 |
| 7.5 | 0.08 | 0.00 | 0.60 | 2.46 | 2.28 | 2.34 | 1.138 | 1.036 | 78.74 | 19.6 |
| 7.6 | 0.05 | -0.02 | 0.59 | 2.35 | 2.17 | 2.22 | 1.109 | 1.012 | 77.94 | 19.2 |
| 7.7 | 0.06 | 0.00 | 0.62 | 2.26 | 2.06 | 2.12 | 1.092 | 0.984 | 76.76 | 18.5 |
| 7.8 | 0.05 | 0.04 | 0.66 | 2.19 | 1.97 | 2.07 | 1.082 | 0.960 | 75.91 | 18.0 |
| 7.9 | 0.02 | 0.08 | 0.68 | 2.10 | 1.91 | 2.05 | 1.071 | 0.943 | 75.48 | 17.6 |
| 8.0 | 0.00 | 0.09 | 0.68 | 1.98 | 1.86 | 2.01 | 1.055 | 0.924 | 74.95 | 17.3 |
| 8.1 | 0.03 | 0.09 | 0.69 | 1.84 | 1.79 | 1.96 | 1.037 | 0.898 | 73.69 | 16.8 |
| 8.2 | 0.10 | 0.12 | 0.72 | 1.73 | 1.68 | 1.90 | 1.028 | 0.862 | 71.60 | 15.8 |
| 8.3 | 0.19 | 0.20 | 0.77 | 1.65 | 1.59 | 1.87 | 1.033 | 0.825 | 69.43 | 14.7 |
| 8.4 | 0.28 | 0.29 | 0.81 | 1.61 | 1.54 | 1.87 | 1.048 | 0.799 | 68.06 | 13.7 |
| 8.5 | 0.35 | 0.37 | 0.82 | 1.60 | 1.54 | 1.87 | 1.063 | 0.785 | 67.65 | 13.1 |
| 8.6 | 0.40 | 0.42 | 0.83 | 1.61 | 1.55 | 1.86 | 1.074 | 0.778 | 67.83 | 12.7 |
| 8.7 | 0.42 | 0.44 | 0.84 | 1.61 | 1.55 | 1.84 | 1.078 | 0.773 | 68.19 | 12.5 |
| 8.8 | 0.42 | 0.44 | 0.86 | 1.58 | 1.53 | 1.83 | 1.078 | 0.766 | 68.30 | 12.3 |
| 8.9 | 0.44 | 0.46 | 0.88 | 1.54 | 1.50 | 1.83 | 1.077 | 0.753 | 67.90 | 12.0 |
| 9.0 | 0.49 | 0.50 | 0.90 | 1.51 | 1.46 | 1.82 | 1.082 | 0.737 | 67.19 | 11.5 |
| 9.1 | 0.54 | 0.55 | 0.93 | 1.49 | 1.44 | 1.82 | 1.094 | 0.724 | 66.80 | 11.1 |
| 9.2 | 0.58 | 0.59 | 0.95 | 1.50 | 1.45 | 1.84 | 1.108 | 0.721 | 67.24 | 10.9 |
| 9.3 | 0.60 | 0.60 | 0.97 | 1.51 | 1.45 | 1.88 | 1.116 | 0.724 | 68.28 | 10.9 |
| 9.4 | 0.60 | 0.60 | 0.95 | 1.51 | 1.43 | 1.93 | 1.116 | 0.727 | 69.25 | 11.0 |
| 9.5 | 0.62 | 0.61 | 0.91 | 1.50 | 1.39 | 1.97 | 1.114 | 0.726 | 69.90 | 10.9 |
| 9.6 | 0.63 | 0.65 | 0.85 | 1.48 | 1.35 | 1.98 | 1.111 | 0.723 | 70.37 | 10.8 |
| 9.7 | 0.64 | 0.70 | 0.77 | 1.47 | 1.34 | 1.95 | 1.105 | 0.717 | 70.51 | 10.6 |
| 9.8 | 0.67 | 0.73 | 0.73 | 1.44 | 1.32 | 1.88 | 1.099 | 0.705 | 69.99 | 10.3 |
| 9.9 | 0.71 | 0.77 | 0.73 | 1.43 | 1.29 | 1.81 | 1.098 | 0.687 | 68.90 | 9.8 |
| 10.0 | 0.74 | 0.83 | 0.75 | 1.42 | 1.25 | 1.75 | 1.105 | 0.668 | 67.67 | 9.4 |
| 10.1 | 0.77 | 0.91 | 0.79 | 1.42 | 1.23 | 1.70 | 1.115 | 0.650 | 66.51 | 8.9 |
| 10.2 | 0.79 | 1.01 | 0.84 | 1.40 | 1.22 | 1.65 | 1.130 | 0.630 | 65.17 | 8.4 |
| 10.5 | 1.04 | 1.42 | 1.20 | 1.39 | 1.32 | 1.65 | 1.249 | 0.581 | 61.84 | 7.5 |
| 11.0 | 1.20 | 1.49 | 1.06 | 2.09 | 2.77 | 2.56 | 1.418 | 0.872 | 97.23 | 14.2 |
| 11.5 | 0.31 | -0.11 | 0.26 | 2.44 | 2.52 | 2.64 | 1.160 | 1.091 | 127.22 | 20.9 |
| 12.0 | -0.13 | -0.27 | -0.53 | 1.86 | 1.79 | 2.09 | 0.903 | 1.060 | 128.92 | 23.8 |
| 12.5 | -0.19 | -0.15 | -0.38 | 1.57 | 1.41 | 1.35 | 0.782 | 0.924 | 117.07 | 22.5 |
| 13.0 | -0.16 | -0.10 | -0.19 | 1.22 | 1.20 | 1.10 | 0.719 | 0.817 | 107.66 | 20.7 |
| 13.5 | -0.07 | 0.04 | -0.04 | 1.07 | 1.11 | 1.01 | 0.720 | 0.738 | 101.05 | 17.8 |
| 14.0 | 0.00 | 0.00 | 0.04 | 0.93 | 1.03 | 0.91 | 0.695 | 0.688 | 97.65 | 16.9 |
| 14.5 | 0.07 | 0.00 | 0.09 | 0.85 | 0.89 | 0.89 | 0.683 | 0.642 | 94.42 | 15.8 |
| 15.0 | 0.05 | 0.06 | 0.09 | 0.76 | 0.78 | 0.79 | 0.651 | 0.596 | 90.60 | 15.5 |
| 15.5 | 0.14 | 0.11 | 0.14 | 0.67 | 0.72 | 0.71 | 0.649 | 0.539 | 84.64 | 13.8 |
| 16.0 | 0.17 | 0.15 | 0.16 | 0.62 | 0.63 | 0.63 | 0.635 | 0.494 | 80.04 | 12.9 |
| 16.5 | 0.21 | 0.19 | 0.22 | 0.56 | 0.56 | 0.57 | 0.634 | 0.442 | 74.00 | 11.5 |
| 17.0 | 0.25 | 0.23 | 0.24 | 0.50 | 0.51 | 0.53 | 0.634 | 0.404 | 69.58 | 10.5 |
| 17.5 | 0.27 | 0.27 | 0.27 | 0.47 | 0.47 | 0.47 | 0.639 | 0.368 | 65.25 | 9.4 |
| 18.0 | 0.30 | 0.30 | 0.30 | 0.41 | 0.42 | 0.42 | 0.637 | 0.329 | 59.97 | 8.6 |
| 18.5 | 0.33 | 0.34 | 0.34 | 0.37 | 0.39 | 0.37 | 0.649 | 0.289 | 54.14 | 7.4 |
| 19.0 | 0.37 | 0.37 | 0.38 | 0.33 | 0.37 | 0.35 | 0.665 | 0.262 | 50.47 | 6.4 |
| 19.5 | 0.41 | 0.39 | 0.40 | 0.29 | 0.33 | 0.32 | 0.673 | 0.233 | 46.15 | 5.7 |
| 20.0 | 0.43 | 0.42 | 0.44 | 0.27 | 0.29 | 0.29 | 0.687 | 0.207 | 42.01 | 4.9 |
| 20.5 | 0.47 | 0.44 | 0.46 | 0.23 | 0.27 | 0.27 | 0.702 | 0.183 | 38.13 | 4.2 |

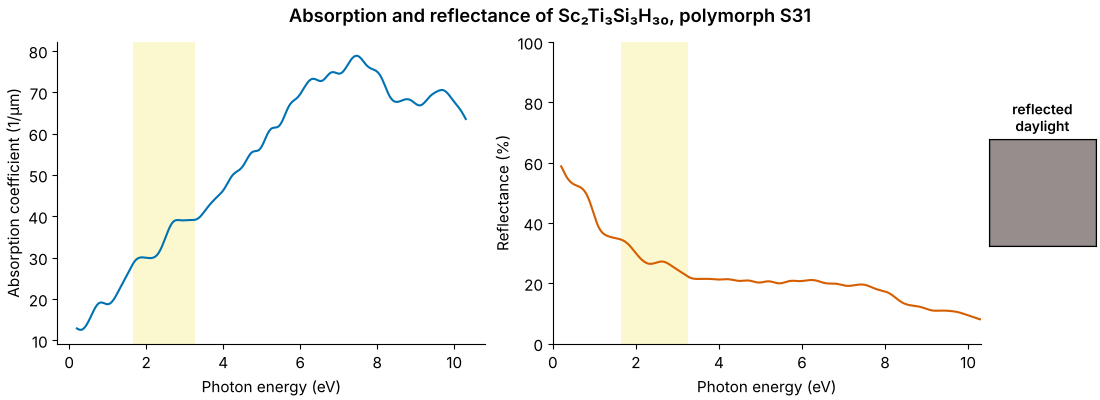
The absorption coefficient of the mean permittivity (left), and the reflectance face on as a mean over polarisations, smoothed by 0.05 eV (middle). Yellow marks the visible range. The square is the colour of reflected daylight.

Reflected daylight has the CIELAB coordinates L* 59, a* 3, b* 1, which is grey.

#### Energy loss and films

A fast electron loses energy in proportion to −Im(1/ε), which peaks at a plasmon, where ε₁ passes through zero. A peak at which ε₁ stays far from zero comes from transitions between bands, and the main plasmon can lie above the range shown. Local fields, which are left out, move such peaks.

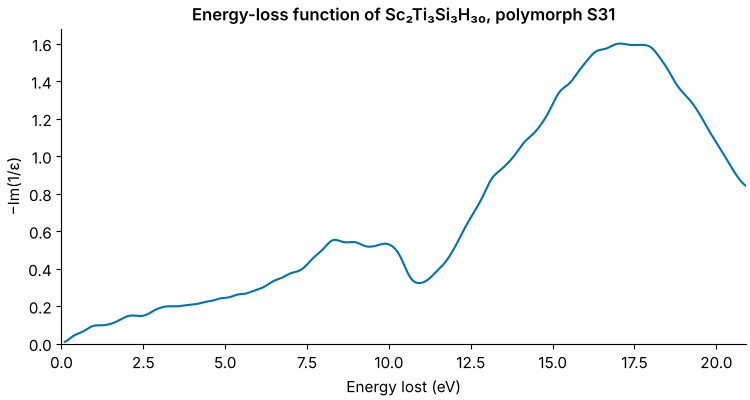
The loss function of the mean permittivity, as fast electrons would see it at small angles, smoothed by 0.1 eV.

| Peak (eV) | −Im(1/ε) | ε₁ there | ε₂ there |
| --- | --- | --- | --- |
| 8.36 | 0.55 | 0.43 | 1.68 |
| 17.06 | 1.60 | 0.24 | 0.51 |

A free-standing film of thickness d passes the share |(1 − r²) e^(iδ) / (1 − r² e^(2iδ))|² of the light, with r = (√ε − 1)/(√ε + 1) and δ = 2π √ε d/λ. The table gives it in %, for the mean permittivity.

| Wavelength (nm) | 5 nm | 20 nm | 50 nm |
| --- | --- | --- | --- |
| 193 | 64.8 | 23.1 | 2.9 |
| 248 | 66.2 | 26.8 | 5.6 |
| 355 | 71.2 | 33.3 | 11.0 |
| 405 | 72.3 | 34.5 | 11.8 |
| 486 | 71.0 | 32.9 | 11.8 |
| 589 | 75.2 | 38.5 | 15.5 |
| 656 | 74.5 | 37.4 | 14.7 |
| 1064 | 78.4 | 43.3 | 19.4 |
| 1550 | 78.8 | 44.1 | 19.4 |
| 2500 | 80.1 | 46.2 | 21.1 |

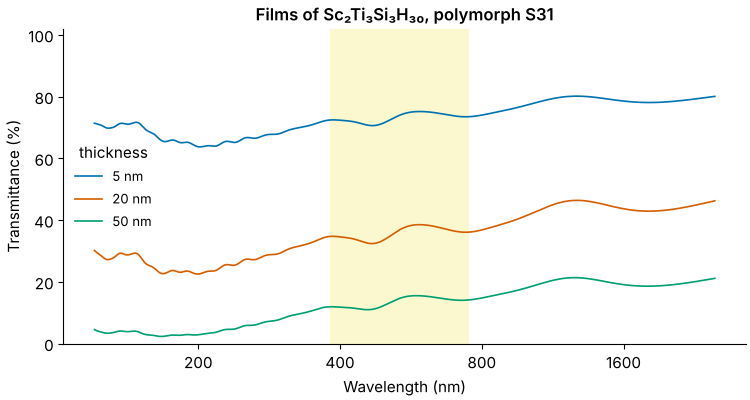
The transmittance of free-standing films of fine grains. Yellow marks the visible range.

#### Error bars

Each value was found again on each mesh alone. Its error bar is their standard deviation. The meshes are close to each other, and all have the same count along a₃, so that covers only part of the sampling's error, and not the smearing, the functional or the assumed damping. Every mesh has the carriers' plasma energies, whose own error is left out.

|  | Value | 15×10×2 | 16×10×2 | 17×11×2 | ± |
| --- | --- | --- | --- | --- | --- |
| Plasma edge along x, where ε₁ first rises through zero (eV) | 1.19 | 1.20 | 1.19 | 1.19 | 0.00 |
| Plasma edge along y, where ε₁ first rises through zero (eV) | 0.17 | 0.17 | 0.16 | 0.17 | 0.00 |
| Reflectance at 193 nm (%) | 20.6 | 20.7 | 20.6 | 20.6 | 0.1 |
| Reflectance at 450 nm (%) | 26.8 | 26.8 | 26.8 | 26.6 | 0.2 |
| Reflectance at 589 nm (%) | 28.3 | 28.2 | 28.2 | 28.4 | 0.1 |
| Reflectance at 1550 nm (%) | 50.0 | 50.0 | 50.1 | 50.0 | 0.0 |

#### Limits

n, k, α, the loss function and the films use the plain mean of ε, which is rough wherever ε₁ has unlike signs along the axes.



Further known sources of error: the limited number of empty bands.

## Fermi surface and conduction of Sc2Ti3Si3H30 (S31)

The bands are VASP's, in r²SCAN, with a Hubbard U where the polymorph has one.

The values are those of state S31, which stands for the polymorph.

The cell, in Å, is the one relaxed in r²SCAN+rVV10, with 38 atoms. Tensors are in its Cartesian frame.

```
    3.2329    -0.0005     0.0019
   -0.0010     5.0533     0.0047
   -0.3485    -0.9173    24.9195
```

The density was found in r²SCAN without spin polarisation or U, in VASP, with plane waves to 500 eV on a 10×6×2 mesh. The levels were then calculated on a 20×14×4 mesh, at 564 distinct points, and BoltzTraP2's Fourier series carried them to a 165×99×21 one. All that took 4546 s on 16 CPUs (AMD EPYC). These are the levels of the 8 bands that come nearest to the Fermi level, in eV from VASP's value of it, at the 120 points where one is nearest.

| k | Band 46 | Band 47 | Band 48 | Band 49 | Band 50 | Band 51 | Band 52 | Band 53 |
| --- | --- | --- | --- | --- | --- | --- | --- | --- |
| (0.25, 0.5, 0) | −2.111 | −1.694 | −1.318 | −0.649 | −0.447 | −0.004 | 0.628 | 0.806 |
| (0.25, 0.5, 0.25) | −2.111 | −1.694 | −1.318 | −0.649 | −0.447 | −0.004 | 0.628 | 0.806 |
| (−0.25, 0.5, 0.25) | −2.111 | −1.694 | −1.318 | −0.649 | −0.447 | −0.004 | 0.628 | 0.806 |
| (0.25, 0.5, 0.5) | −2.111 | −1.694 | −1.318 | −0.649 | −0.447 | −0.004 | 0.628 | 0.806 |
| (0.15, 0.286, 0) | −1.609 | −1.161 | −0.668 | −0.514 | −0.007 | 0.340 | 0.778 | 1.057 |
| (0.15, 0.286, 0.25) | −1.609 | −1.161 | −0.668 | −0.514 | −0.007 | 0.340 | 0.777 | 1.057 |
| (−0.15, −0.286, 0.25) | −1.609 | −1.161 | −0.668 | −0.514 | −0.007 | 0.340 | 0.778 | 1.057 |
| (0.15, 0.286, 0.5) | −1.609 | −1.161 | −0.668 | −0.514 | −0.007 | 0.340 | 0.777 | 1.057 |
| (0.2, 0, 0) | −1.812 | −1.451 | −0.981 | −0.496 | −0.184 | 0.010 | 0.715 | 0.921 |
| (0.2, 0, 0.25) | −1.812 | −1.451 | −0.981 | −0.496 | −0.184 | 0.010 | 0.715 | 0.921 |
| (−0.2, 0, 0.25) | −1.812 | −1.451 | −0.981 | −0.496 | −0.184 | 0.010 | 0.715 | 0.921 |
| (0.2, 0, 0.5) | −1.812 | −1.451 | −0.981 | −0.496 | −0.184 | 0.010 | 0.715 | 0.921 |
| (0.1, 0, 0) | −1.278 | −1.047 | −0.332 | −0.013 | 0.169 | 0.281 | 0.847 | 1.007 |
| (−0.15, 0.286, 0) | −1.603 | −1.161 | −0.673 | −0.503 | −0.013 | 0.340 | 0.782 | 1.046 |
| (0, 0.429, 0) | −0.604 | −0.283 | −0.013 | 0.124 | 0.523 | 0.554 | 0.674 | 1.105 |
| (0.1, 0.5, 0) | −0.994 | −0.669 | −0.412 | −0.043 | 0.013 | 0.601 | 0.780 | 1.064 |
| (0.1, 0, 0.25) | −1.278 | −1.047 | −0.332 | −0.013 | 0.169 | 0.281 | 0.847 | 1.007 |
| (−0.1, 0, 0.25) | −1.278 | −1.047 | −0.332 | −0.013 | 0.169 | 0.281 | 0.847 | 1.007 |
| (−0.15, 0.286, 0.25) | −1.603 | −1.161 | −0.673 | −0.503 | −0.013 | 0.340 | 0.782 | 1.046 |
| (0, 0.429, 0.25) | −0.604 | −0.283 | −0.013 | 0.124 | 0.523 | 0.554 | 0.674 | 1.105 |
| (0.1, 0.5, 0.25) | −0.994 | −0.669 | −0.412 | −0.043 | 0.013 | 0.601 | 0.780 | 1.064 |
| (−0.1, 0.5, 0.25) | −0.994 | −0.670 | −0.412 | −0.043 | 0.013 | 0.601 | 0.780 | 1.064 |
| (0, −0.429, 0.25) | −0.604 | −0.283 | −0.013 | 0.124 | 0.523 | 0.554 | 0.674 | 1.105 |
| (0.15, −0.286, 0.25) | −1.603 | −1.160 | −0.673 | −0.503 | −0.013 | 0.340 | 0.782 | 1.046 |
| (0.1, 0, 0.5) | −1.278 | −1.047 | −0.332 | −0.013 | 0.169 | 0.281 | 0.847 | 1.007 |
| (−0.15, 0.286, 0.5) | −1.603 | −1.161 | −0.673 | −0.503 | −0.013 | 0.340 | 0.782 | 1.046 |
| (0, 0.429, 0.5) | −0.604 | −0.283 | −0.013 | 0.124 | 0.523 | 0.554 | 0.674 | 1.105 |
| (0.1, 0.5, 0.5) | −0.994 | −0.670 | −0.412 | −0.043 | 0.013 | 0.601 | 0.780 | 1.064 |
| (−0.05, 0.143, 0) | −1.261 | −0.620 | −0.019 | 0.137 | 0.272 | 0.492 | 0.785 | 1.073 |
| (−0.05, 0.143, 0.25) | −1.261 | −0.620 | −0.019 | 0.137 | 0.272 | 0.492 | 0.785 | 1.073 |
| (0.05, −0.143, 0.25) | −1.262 | −0.620 | −0.019 | 0.137 | 0.271 | 0.492 | 0.785 | 1.073 |
| (−0.05, 0.143, 0.5) | −1.261 | −0.620 | −0.019 | 0.137 | 0.271 | 0.492 | 0.785 | 1.073 |
| (0.2, 0.071, 0) | −1.834 | −1.453 | −0.982 | −0.528 | −0.182 | 0.022 | 0.732 | 0.913 |
| (0, 0.357, 0) | −0.909 | −0.310 | 0.022 | 0.205 | 0.475 | 0.665 | 0.678 | 0.939 |
| (0.2, 0.071, 0.25) | −1.834 | −1.453 | −0.982 | −0.528 | −0.182 | 0.022 | 0.732 | 0.913 |
| (0, 0.357, 0.25) | −0.909 | −0.310 | 0.022 | 0.205 | 0.475 | 0.665 | 0.678 | 0.939 |
| (0, −0.357, 0.25) | −0.909 | −0.310 | 0.022 | 0.205 | 0.475 | 0.665 | 0.678 | 0.938 |
| (−0.2, −0.071, 0.25) | −1.834 | −1.453 | −0.982 | −0.528 | −0.182 | 0.022 | 0.732 | 0.913 |
| (0.2, 0.071, 0.5) | −1.834 | −1.453 | −0.982 | −0.528 | −0.182 | 0.022 | 0.732 | 0.913 |
| (0, 0.357, 0.5) | −0.909 | −0.310 | 0.022 | 0.205 | 0.475 | 0.665 | 0.678 | 0.938 |
| (0.05, 0.143, 0) | −1.263 | −0.620 | −0.024 | 0.145 | 0.272 | 0.490 | 0.785 | 1.073 |
| (−0.15, 0.214, 0) | −1.614 | −1.233 | −0.612 | −0.462 | 0.024 | 0.303 | 0.741 | 1.025 |
| (0, 0.5, 0) | −0.460 | −0.273 | −0.024 | 0.091 | 0.488 | 0.546 | 0.669 | 1.240 |
| (0.05, 0.143, 0.25) | −1.263 | −0.620 | −0.024 | 0.145 | 0.272 | 0.490 | 0.785 | 1.073 |
| (−0.15, 0.214, 0.25) | −1.614 | −1.233 | −0.612 | −0.462 | 0.024 | 0.303 | 0.741 | 1.025 |
| (0, 0.5, 0.25) | −0.460 | −0.273 | −0.024 | 0.091 | 0.488 | 0.546 | 0.669 | 1.240 |
| (0.15, −0.214, 0.25) | −1.614 | −1.233 | −0.612 | −0.462 | 0.024 | 0.303 | 0.741 | 1.025 |
| (−0.05, −0.143, 0.25) | −1.263 | −0.620 | −0.024 | 0.145 | 0.272 | 0.490 | 0.785 | 1.073 |
| (0.05, 0.143, 0.5) | −1.263 | −0.620 | −0.024 | 0.145 | 0.272 | 0.490 | 0.785 | 1.073 |
| (−0.15, 0.214, 0.5) | −1.614 | −1.233 | −0.612 | −0.462 | 0.024 | 0.303 | 0.741 | 1.025 |
| (0, 0.5, 0.5) | −0.460 | −0.273 | −0.024 | 0.091 | 0.488 | 0.546 | 0.669 | 1.240 |
| (−0.4, 0.357, 0) | −2.797 | −2.146 | −1.631 | −1.209 | −0.662 | −0.025 | 0.362 | 0.821 |
| (−0.4, 0.357, 0.25) | −2.797 | −2.146 | −1.631 | −1.209 | −0.662 | −0.025 | 0.362 | 0.821 |
| (0.4, −0.357, 0.25) | −2.797 | −2.146 | −1.631 | −1.209 | −0.662 | −0.025 | 0.362 | 0.821 |
| (−0.4, 0.357, 0.5) | −2.797 | −2.146 | −1.631 | −1.209 | −0.662 | −0.025 | 0.362 | 0.821 |
| (0.05, 0.214, 0) | −1.301 | −0.585 | 0.026 | 0.130 | 0.328 | 0.560 | 0.711 | 1.049 |
| (0.05, 0.214, 0.25) | −1.301 | −0.585 | 0.026 | 0.130 | 0.328 | 0.560 | 0.711 | 1.049 |
| (−0.05, −0.214, 0.25) | −1.301 | −0.585 | 0.026 | 0.130 | 0.328 | 0.560 | 0.711 | 1.049 |
| (0.05, 0.214, 0.5) | −1.301 | −0.585 | 0.026 | 0.130 | 0.328 | 0.560 | 0.711 | 1.049 |
| (−0.2, 0.071, 0) | −1.833 | −1.453 | −0.980 | −0.529 | −0.187 | 0.028 | 0.731 | 0.909 |
| (−0.2, 0.071, 0.25) | −1.833 | −1.453 | −0.980 | −0.529 | −0.187 | 0.028 | 0.731 | 0.909 |
| (0.2, −0.071, 0.25) | −1.833 | −1.453 | −0.980 | −0.529 | −0.187 | 0.028 | 0.731 | 0.909 |
| (−0.2, 0.071, 0.5) | −1.833 | −1.453 | −0.980 | −0.529 | −0.187 | 0.028 | 0.731 | 0.909 |
| (−0.05, 0.214, 0) | −1.299 | −0.586 | 0.029 | 0.127 | 0.325 | 0.565 | 0.712 | 1.045 |
| (−0.05, 0.214, 0.25) | −1.299 | −0.586 | 0.029 | 0.127 | 0.325 | 0.565 | 0.712 | 1.045 |
| (0.05, −0.214, 0.25) | −1.299 | −0.586 | 0.029 | 0.127 | 0.325 | 0.565 | 0.712 | 1.045 |
| (−0.05, 0.214, 0.5) | −1.299 | −0.586 | 0.029 | 0.127 | 0.325 | 0.565 | 0.712 | 1.045 |
| (0.15, 0.214, 0) | −1.620 | −1.233 | −0.613 | −0.466 | 0.032 | 0.301 | 0.737 | 1.041 |
| (0.15, 0.214, 0.25) | −1.620 | −1.233 | −0.613 | −0.466 | 0.032 | 0.301 | 0.737 | 1.041 |
| (−0.15, −0.214, 0.25) | −1.620 | −1.233 | −0.613 | −0.466 | 0.032 | 0.301 | 0.737 | 1.041 |
| (0.15, 0.214, 0.5) | −1.620 | −1.233 | −0.613 | −0.466 | 0.032 | 0.301 | 0.737 | 1.041 |
| (0.1, 0.071, 0) | −1.301 | −1.042 | −0.305 | −0.037 | 0.162 | 0.332 | 0.841 | 0.979 |
| (−0.25, 0.214, 0) | −2.298 | −1.677 | −1.352 | −0.936 | −0.430 | −0.037 | 0.660 | 0.986 |
| (0.1, 0.071, 0.25) | −1.301 | −1.042 | −0.305 | −0.037 | 0.162 | 0.332 | 0.841 | 0.979 |
| (−0.25, 0.214, 0.25) | −2.298 | −1.677 | −1.352 | −0.936 | −0.430 | −0.037 | 0.660 | 0.986 |
| (0.25, −0.214, 0.25) | −2.298 | −1.677 | −1.352 | −0.936 | −0.430 | −0.037 | 0.660 | 0.986 |
| (−0.1, −0.071, 0.25) | −1.301 | −1.042 | −0.305 | −0.037 | 0.162 | 0.332 | 0.841 | 0.979 |
| (0.1, 0.071, 0.5) | −1.301 | −1.042 | −0.305 | −0.037 | 0.162 | 0.332 | 0.841 | 0.979 |
| (−0.25, 0.214, 0.5) | −2.298 | −1.677 | −1.352 | −0.936 | −0.430 | −0.037 | 0.660 | 0.986 |
| (0.15, 0, 0) | −1.536 | −1.260 | −0.656 | −0.250 | 0.040 | 0.150 | 0.768 | 0.916 |
| (−0.1, 0.071, 0) | −1.299 | −1.043 | −0.303 | −0.040 | 0.163 | 0.328 | 0.849 | 0.977 |
| (0.15, 0, 0.25) | −1.536 | −1.260 | −0.656 | −0.250 | 0.040 | 0.150 | 0.768 | 0.916 |
| (−0.15, 0, 0.25) | −1.536 | −1.260 | −0.656 | −0.250 | 0.040 | 0.150 | 0.768 | 0.916 |
| (−0.1, 0.071, 0.25) | −1.299 | −1.043 | −0.303 | −0.040 | 0.163 | 0.328 | 0.849 | 0.977 |
| (0.1, −0.071, 0.25) | −1.299 | −1.043 | −0.303 | −0.040 | 0.163 | 0.328 | 0.849 | 0.977 |
| (0.15, 0, 0.5) | −1.536 | −1.260 | −0.656 | −0.250 | 0.040 | 0.150 | 0.768 | 0.916 |
| (−0.1, 0.071, 0.5) | −1.299 | −1.043 | −0.303 | −0.040 | 0.163 | 0.328 | 0.849 | 0.977 |
| (−0.15, 0.143, 0) | −1.580 | −1.268 | −0.618 | −0.363 | 0.041 | 0.238 | 0.759 | 0.952 |
| (0.4, 0.357, 0) | −2.799 | −2.147 | −1.629 | −1.215 | −0.650 | −0.041 | 0.406 | 0.821 |
| (−0.15, 0.143, 0.25) | −1.580 | −1.268 | −0.618 | −0.363 | 0.041 | 0.238 | 0.759 | 0.952 |
| (0.4, 0.357, 0.25) | −2.799 | −2.147 | −1.629 | −1.215 | −0.650 | −0.041 | 0.406 | 0.821 |
| (−0.4, −0.357, 0.25) | −2.799 | −2.147 | −1.629 | −1.215 | −0.650 | −0.041 | 0.406 | 0.821 |
| (0.15, −0.143, 0.25) | −1.580 | −1.268 | −0.618 | −0.363 | 0.041 | 0.237 | 0.759 | 0.952 |
| (−0.15, 0.143, 0.5) | −1.580 | −1.268 | −0.618 | −0.363 | 0.041 | 0.237 | 0.759 | 0.952 |
| (0.4, 0.357, 0.5) | −2.799 | −2.147 | −1.629 | −1.215 | −0.650 | −0.041 | 0.406 | 0.821 |
| (−0.15, 0.071, 0) | −1.547 | −1.268 | −0.643 | −0.282 | 0.042 | 0.176 | 0.784 | 0.903 |
| (−0.15, 0.071, 0.25) | −1.547 | −1.268 | −0.643 | −0.282 | 0.042 | 0.176 | 0.784 | 0.903 |
| (0.15, −0.071, 0.25) | −1.547 | −1.268 | −0.643 | −0.282 | 0.042 | 0.176 | 0.784 | 0.903 |
| (−0.15, 0.071, 0.5) | −1.547 | −1.268 | −0.643 | −0.282 | 0.042 | 0.176 | 0.784 | 0.903 |
| (0, 0.143, 0) | −1.239 | −0.409 | 0.043 | 0.207 | 0.331 | 0.546 | 0.735 | 1.009 |
| (−0.25, 0.143, 0) | −2.222 | −1.695 | −1.261 | −0.872 | −0.456 | −0.043 | 0.650 | 0.993 |
| (0.05, 0.286, 0) | −1.215 | −0.543 | −0.043 | 0.155 | 0.405 | 0.579 | 0.732 | 0.971 |
| (−0.05, 0.286, 0) | −1.215 | −0.543 | −0.043 | 0.155 | 0.403 | 0.586 | 0.732 | 0.965 |
| (−0.4, 0.429, 0) | −2.768 | −2.150 | −1.540 | −1.129 | −0.496 | −0.043 | 0.471 | 0.668 |
| (0, 0.143, 0.25) | −1.239 | −0.409 | 0.043 | 0.207 | 0.331 | 0.546 | 0.735 | 1.009 |
| (−0.25, 0.143, 0.25) | −2.222 | −1.695 | −1.261 | −0.872 | −0.456 | −0.043 | 0.650 | 0.993 |
| (0.05, 0.286, 0.25) | −1.215 | −0.543 | −0.043 | 0.155 | 0.405 | 0.579 | 0.732 | 0.971 |
| (−0.05, 0.286, 0.25) | −1.215 | −0.543 | −0.043 | 0.155 | 0.404 | 0.586 | 0.732 | 0.965 |
| (−0.4, 0.429, 0.25) | −2.768 | −2.150 | −1.540 | −1.129 | −0.496 | −0.043 | 0.470 | 0.668 |
| (0.4, −0.429, 0.25) | −2.768 | −2.150 | −1.540 | −1.129 | −0.496 | −0.043 | 0.470 | 0.668 |
| (0.05, −0.286, 0.25) | −1.215 | −0.543 | −0.043 | 0.155 | 0.403 | 0.586 | 0.732 | 0.965 |
| (−0.05, −0.286, 0.25) | −1.215 | −0.543 | −0.043 | 0.155 | 0.405 | 0.579 | 0.732 | 0.971 |
| (0, −0.143, 0.25) | −1.239 | −0.409 | 0.043 | 0.207 | 0.331 | 0.546 | 0.735 | 1.009 |
| (0.25, −0.143, 0.25) | −2.222 | −1.695 | −1.261 | −0.872 | −0.456 | −0.043 | 0.650 | 0.993 |
| (0, 0.143, 0.5) | −1.239 | −0.409 | 0.043 | 0.207 | 0.331 | 0.546 | 0.735 | 1.009 |
| (−0.25, 0.143, 0.5) | −2.222 | −1.695 | −1.261 | −0.872 | −0.456 | −0.043 | 0.650 | 0.993 |
| (0.05, 0.286, 0.5) | −1.215 | −0.543 | −0.043 | 0.155 | 0.405 | 0.579 | 0.732 | 0.971 |
| (−0.05, 0.286, 0.5) | −1.215 | −0.543 | −0.043 | 0.155 | 0.403 | 0.586 | 0.732 | 0.965 |
| (−0.4, 0.429, 0.5) | −2.768 | −2.150 | −1.540 | −1.129 | −0.496 | −0.043 | 0.471 | 0.668 |
| (0.25, 0.214, 0) | −2.298 | −1.681 | −1.353 | −0.939 | −0.421 | −0.044 | 0.677 | 1.006 |

For the density VASP printed:

```
       N       E                     dE             d eps       ncg     rms          rms(c)
DAV:   1    -0.219041657616E+03   -0.21904E+03   -0.37062E+01 21248   0.280E+01    0.157E+01
DAV:   2    -0.308160322717E+03   -0.89119E+02   -0.28799E+02 22600   0.100E+02    0.508E+01
DAV:   3    -0.215745895171E+03    0.92414E+02   -0.20213E+02 20960   0.749E+01    0.163E+01
DAV:   4    -0.211739741244E+03    0.40062E+01   -0.19915E+01 20832   0.267E+01    0.775E+00
DAV:   5    -0.210822955874E+03    0.91679E+00   -0.28438E+00 20968   0.106E+01    0.564E+00
DAV:   6    -0.209867477616E+03    0.95548E+00   -0.12915E+00 21744   0.670E+00    0.352E+00
DAV:   7    -0.209592549752E+03    0.27493E+00   -0.63473E-01 22192   0.402E+00    0.207E+00
DAV:   8    -0.209575868963E+03    0.16681E-01   -0.69337E-02 21488   0.142E+00    0.176E+00
DAV:   9    -0.209556576335E+03    0.19293E-01   -0.21200E-02 21392   0.998E-01    0.118E+00
DAV:  10    -0.209528102813E+03    0.28474E-01   -0.60026E-02 21712   0.160E+00    0.264E-01
DAV:  11    -0.209529324047E+03   -0.12212E-02   -0.14723E-02 20192   0.535E-01    0.162E-01
DAV:  12    -0.209529158446E+03    0.16560E-03   -0.90766E-04 20792   0.246E-01    0.104E-01
DAV:  13    -0.209528675017E+03    0.48343E-03   -0.11963E-03 19976   0.287E-01    0.784E-02
DAV:  14    -0.209528637930E+03    0.37087E-04   -0.52936E-04 18584   0.145E-01    0.257E-02
DAV:  15    -0.209528639697E+03   -0.17669E-05   -0.40758E-05 13432   0.585E-02
   1 F= -.20952864E+03 E0= -.20951647E+03  d E =-.243298E-01
```

### The Fermi surface

Counting the electrons on the fine mesh at 300 K puts the Fermi level −7 meV from VASP's. The sheets are:

| Band | Share of the zone filled | States per eV and cell | Speed (10⁶ m/s) | Width (eV) |
| --- | --- | --- | --- | --- |
| 48 | 0.952 | 0.934 | 0.27 | 2.27 |
| 49 | 0.832 | 0.704 | 0.46 | 1.82 |
| 50 | 0.708 | 0.981 | 0.33 | 1.60 |
| 51 | 0.508 | 2.49 | 0.21 | 1.14 |

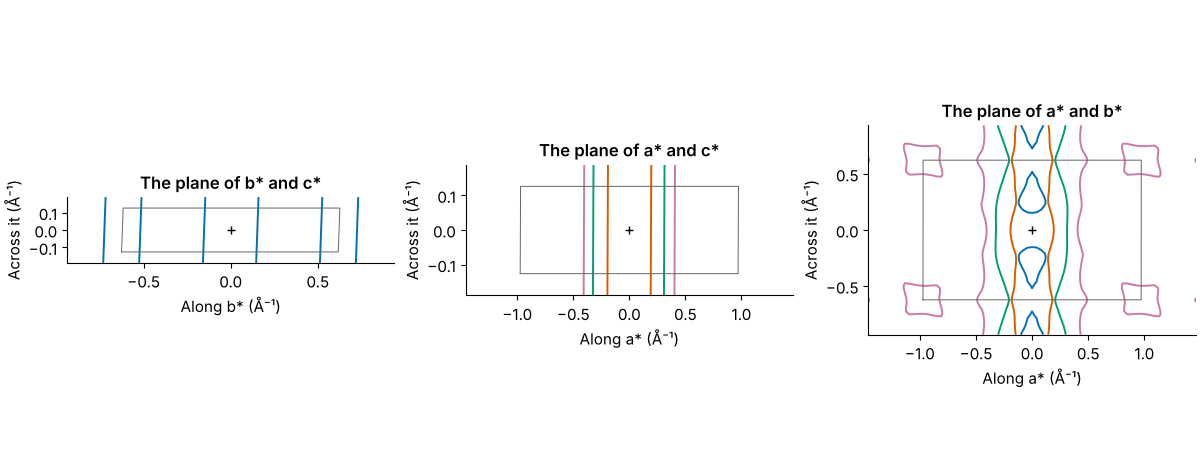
The Fermi surface of Sc2Ti3Si3H30 (S31), cut by three planes through Γ, which the cross marks. The grey outline is one cell of the reciprocal lattice, whose a*, b* and c* lie along the Cartesian directions (1.00, 0.00, 0.01), (0.00, 1.00, 0.04) and (0.00, 0.00, 1.00). A long, thin plane is stretched, so its two axes have different scales. Colours tell the bands apart.

### Conduction

With one time τ between collisions, σ/τ = e² ∑ vv (−∂f/∂E) over a unit volume. At 300 K, in 10¹⁹ S/(m s), it is:

```
   14.784     0.088     0.009
    0.088     2.334     0.002
    0.009     0.002     0.000
```

Each principal value gives a plasma energy ħ√(σ/τε₀). With one free path λ instead, σ/λ is the same sum with each term over its speed. In 10¹⁴ S/m² it is:

```
    4.536     0.033     0.003
    0.033     0.846     0.001
    0.003     0.001     0.000
```

4 bands cross the Fermi level, with 0.13 states per eV and atom and a root mean square speed of 0.29×10⁶ m/s. The unscreened plasma energies along the principal axes are under 0.01, 1.1 and 2.7 eV. The product of the resistivity and the free path is 56×10⁻¹⁶ Ω m², the inverse of the mean σ/λ, which is for grains side by side.

| T (K) | Fermi level (meV) | States per eV and atom | σ/τ (S/(m s)) | σ/τ on the coarser mesh | S (μV/K) | S on the coarser mesh |
| --- | --- | --- | --- | --- | --- | --- |
| 300 | −7 | 0.134 | 5.71×10¹⁹ | 5.27×10¹⁹ | +14.0 | +10.0 |
| 600 | 0 | 0.133 | 5.60×10¹⁹ | 5.16×10¹⁹ | +23.2 | +19.6 |
| 900 | +6 | 0.128 | 5.46×10¹⁹ | 5.04×10¹⁹ | +30.1 | +28.2 |

### Limits

The crystal conducts over twenty times worse along (0.00, 0.00, 1.00) than across it, so band transport hardly applies that way. A mesh twice as coarse, on the same density, changes the mean σ/τ by 8%, and a Fourier series smooths the places where bands cross. Spin–orbit coupling is left out. The time between collisions wasn't calculated, since that needs the coupling to phonons, so no resistivity is predicted. One time for all carriers often gives a metal's Seebeck coefficient the wrong sign.

